# Simulated properties of CeCr2AgO8, polymorph F2

The nominal charges in CeCr2AgO8 are Ce +3, Cr +6, Ag +1 and O -2. A structure search gave the polymorphs and their orderings their names. “The learned potential” is the interatomic potential of that search. Our DFT code, like VASP, is a plane-wave DFT code. r²SCAN+EpsX is a hybrid whose share of exact exchange is set by the crystal's calculated ε∞. These logs supplement a report on the compound, whose other calculations supply the inputs that aren't derived here.

F2-1, one ordering of polymorph F2, as partly relaxed in r²SCAN+rVV10 with no U, in fractional coordinates:
P-1; a 8.252, b 9.686, c 9.723, α 94.1, β 113.5, γ 113.6
Ce 2i 0.783 0.422 0.256
Ce 2i 0.268 0.000 0.660
Cr 2i 0.786 0.668 0.499
Cr 2i 0.188 0.807 0.983
Cr 2i 0.704 0.756 0.085
Cr 2i 0.297 0.769 0.423
Ag 2i 0.229 0.096 0.227
Ag 2i 0.728 0.507 0.836
O 2i 0.220 0.902 0.393
O 2i 0.762 0.611 0.109
O 2i 0.890 0.934 0.186
O 2i 0.122 0.595 0.306
O 2i 0.554 0.742 0.160
O 2i 0.497 0.812 0.404
O 2i 0.228 0.829 0.826
O 2i 0.723 0.654 0.636
O 2i 0.889 0.855 0.493
O 2i 0.160 0.628 0.981
O 2i 0.959 0.612 0.524
O 2i 0.985 0.810 0.960
O 2i 0.604 0.546 0.329
O 2i 0.378 0.938 0.145
O 2i 0.581 0.742 0.898
O 2i 0.354 0.777 0.610
Ce has 9 O at 2.40–2.60 Å; Cr has 4 O at 1.61–1.70 Å; Ag has 7 O at 2.36–2.80 Å.
By those neighbours, the Ce polyhedra share edges with one another and form chains; no two Cr share an anion; the Ag polyhedra share edges with one another and form isolated groups. All the bonds between cations and anions together form a three-dimensional network.

F2-3, an ordering of polymorph F2, as partly relaxed in r²SCAN+rVV10 with no U, in fractional coordinates:
P1; a 8.183, b 9.767, c 9.769, α 95.0, β 113.8, γ 113.8
Ce 0.739 0.498 0.839
Ce 0.239 0.590 0.749
Ce 0.775 0.916 0.746
Ce 0.275 0.496 0.167
Cr 0.807 0.682 0.514
Cr 0.215 0.826 0.997
Cr 0.715 0.747 0.076
Cr 0.287 0.741 0.414
Cr 0.788 0.164 0.992
Cr 0.191 0.327 0.498
Cr 0.691 0.247 0.576
Cr 0.307 0.263 0.932
Ag 0.227 0.085 0.255
Ag 0.763 0.396 0.263
Ag 0.264 0.012 0.647
Ag 0.727 0.003 0.336
O 0.235 0.884 0.403
O 0.800 0.619 0.095
O 0.888 0.918 0.199
O 0.097 0.568 0.296
O 0.509 0.686 0.094
O 0.454 0.760 0.354
O 0.301 0.847 0.871
O 0.723 0.645 0.643
O 0.862 0.866 0.529
O 0.132 0.636 0.990
O 0.014 0.668 0.562
O 0.008 0.843 0.936
O 0.633 0.564 0.336
O 0.387 0.947 0.168
O 0.631 0.741 0.886
O 0.397 0.741 0.602
O 0.225 0.394 0.896
O 0.747 0.102 0.598
O 0.888 0.427 0.694
O 0.131 0.086 0.815
O 0.530 0.240 0.641
O 0.513 0.310 0.917
O 0.248 0.348 0.354
O 0.733 0.153 0.134
O 0.898 0.352 0.991
O 0.094 0.145 0.495
O 0.955 0.104 0.013
O 0.030 0.391 0.490
O 0.598 0.046 0.818
O 0.388 0.445 0.678
O 0.594 0.244 0.395
O 0.362 0.278 0.116
Ce has 8 or 9 O at 2.42–2.88 Å (uncounted ones from 2.91); Cr has 4 O at 1.61–1.69 Å; Ag has 7 O at 2.37–2.84 Å.
By those neighbours, the Ce polyhedra share corners and edges with one another and form chains; no two Cr share an anion; the Ag polyhedra share corners and edges with one another and form chains. All the bonds between cations and anions together form a three-dimensional network.

A calculation below may use another cell or other axes, or relax the structure again.

## Magnetism of CeCr2AgO8, polymorph F2

These runs look for the magnetic ground state. They fix a Hubbard U, try several fillings of the open shells, and go on to compare spin orders where there are any to compare.

Starting structure, polymorph F2 (state F2-1), from a relaxation in r²SCAN+rVV10 that didn't meet its tolerances
atoms  volume (Å³ an atom)
48     13.081

Our DFT code, linear response in r²SCAN+U, polymorph F2, in a first state, with U in = Ce 4.0 eV, cell repeated 1×1×1
Crystal: 48 atoms, lattice volume = 627.866 Å³
Ce (atom 44 and its equivalents): n₀ = 1.1358, χ₀ = -0.0447 eV⁻¹, χ = -0.0368 eV⁻¹, U = 4.849 eV
Ce (atom 45 and its equivalents): n₀ = 1.1322, χ₀ = -0.0484 eV⁻¹, χ = -0.0389 eV⁻¹, U = 5.033 eV

Our DFT code, linear response in r²SCAN+U, polymorph F2, in the lowest state of an earlier search, with U in = Ce 4.94 eV, cell repeated 1×1×1
Crystal: 48 atoms, lattice volume = 627.866 Å³
Ce (atom 44 and its equivalents): n₀ = 1.1271, χ₀ = -0.0345 eV⁻¹, χ = -0.0301 eV⁻¹, U = 4.225 eV
Ce (atom 45 and its equivalents): n₀ = 1.1238, χ₀ = -0.0371 eV⁻¹, χ = -0.0318 eV⁻¹, U = 4.500 eV

Our DFT code, linear response in r²SCAN+U, polymorph F2, in the lowest state of the search below, with U in = Ce 4.36 eV, cell repeated 1×1×1
Crystal: 48 atoms, lattice volume = 627.866 Å³
Ce (atom 44 and its equivalents): n₀ = 1.1326, χ₀ = -0.0400 eV⁻¹, χ = -0.0339 eV⁻¹, U = 4.541 eV
Ce (atom 45 and its equivalents): n₀ = 1.1291, χ₀ = -0.0434 eV⁻¹, χ = -0.0358 eV⁻¹, U = 4.874 eV

U by element, polymorph F2. The U used comes from the state before the last search, as the mean over that element's sites, and the last column is how far it moves when recalculated in that search's lowest state
element  U used (eV)  from             change (eV)
Ce       4.36         linear response  0.35

Occupation-matrix control in r²SCAN+U, polymorph F2, Ce with 1 electrons: 11 of 11 starts converged (its two orbital bases give 11 distinct high-spin fillings), and the lowest 10 are listed.

start                above lowest (eV an ion)  gap (eV)  moments (μB)
↑ xyz, ↓ none        0.0000                    1.82      Ce |m| 0.93 to 0.94
↑ x3, ↓ none         0.0000                    1.82      Ce |m| 0.93 to 0.94
↑ z(x2-y2), ↓ none   0.0001                    1.82      Ce |m| 0.93 to 0.94
↑ yz2, ↓ none        0.0085                    1.78      Ce |m| 0.93 to 0.94
↑ z3, ↓ none         0.0170                    1.75      Ce |m| 0.93 to 0.94
↑ y(3x2-y2), ↓ none  0.0170                    1.76      Ce |m| 0.93 to 0.94
↑ y3, ↓ none         0.0170                    1.76      Ce |m| 0.93 to 0.94
↑ x(x2-3y2), ↓ none  0.0170                    1.75      Ce |m| 0.93 to 0.94
↑ xz2, ↓ none        0.0170                    1.76      Ce |m| 0.93 to 0.94
↑ y(z2-x2), ↓ none   0.0172                    1.76      Ce |m| 0.93 to 0.94

Our DFT code, U-ramping in r²SCAN+U, polymorph F2 (some columns)
ramp step   1: up U = 0.0000 eV  F+E_penalty+E_count = -102048.46879986 eV  (n_scf = 89, accepted)
ramp step   2: up U = 0.2500 eV  F+E_penalty+E_count = -102048.25867618 eV  (n_scf = 34, accepted)
ramp step   3: up U = 0.5000 eV  F+E_penalty+E_count = -102048.06424994 eV  (n_scf = 37, accepted)
ramp step   4: up U = 1.0000 eV  F+E_penalty+E_count = -102047.71805801 eV  (n_scf = 45, accepted)
ramp step   5: up U = 1.5000 eV  F+E_penalty+E_count = -102047.42135566 eV  (n_scf = 54, accepted)
ramp step   6: up U = 2.2500 eV  F+E_penalty+E_count = -102047.04836438 eV  (n_scf = 68, rejected: om_jump)
ramp step   7: up U = 1.8750 eV  F+E_penalty+E_count = -102047.22560417 eV  (n_scf = 57, accepted)
ramp step   8: up U = 2.2500 eV  F+E_penalty+E_count = -102047.04836439 eV  (n_scf = 55, accepted)
ramp step   9: up U = 3.0000 eV  F+E_penalty+E_count = -102046.73597223 eV  (n_scf = 71, rejected: om_jump)
ramp step  10: up U = 2.6250 eV  F+E_penalty+E_count = -102046.88610668 eV  (n_scf = 62, accepted)
ramp step  11: up U = 3.0000 eV  F+E_penalty+E_count = -102046.73597215 eV  (n_scf = 64, accepted)
ramp step  12: up U = 3.7500 eV  F+E_penalty+E_count = -102046.46389510 eV  (n_scf = 71, rejected: om_jump)
ramp step  13: up U = 3.3750 eV  F+E_penalty+E_count = -102046.59577666 eV  (n_scf = 56, accepted)
ramp step  14: up U = 3.7500 eV  F+E_penalty+E_count = -102046.46389514 eV  (n_scf = 68, accepted)
(the later steps, up to the full U, are left out; the next table has where the ramp ended)

The routes to the ground state at that U, polymorph F2. Each is named for its start, which the run is free to leave. The fillings tried have the nominal charge's count of electrons, or one within an electron of it. Where none of them beat the state that the search began with, an element's lowest filling is that state's
route                          E (eV)         gap (eV)  moments (μB)
lowest of all                  -102046.26414  1.817     Ce +0.94,+0.93,+0.94,+0.93
each element's lowest filling  -102046.26402  1.82      Ce +0.94,+0.93,+0.94,+0.93
Our code's search              -102046.26406  1.818     Ce +0.94,+0.93,+0.94,+0.93
U-ramping                      -102046.26414  1.817     Ce +0.94,+0.93,+0.94,+0.93

Unlike fillings after relaxation of the cell and atoms in r²SCAN+U+D4, polymorph F2. The spin orders are calculated on filling 1
state      atoms  volume (Å³ an atom)  space group  E (eV)         gap (eV)  moments (μB)
filling 1  48     13.344               P-1          -102051.05756  1.992     Ce +0.95,+0.95,+0.95,+0.95
filling 2  48     13.346               P-1          -102051.027    1.987     Ce +0.95,+0.95,+0.95,+0.95

The same in HSE06+D4, polymorph F2
state      E (eV)         gap (eV)  moments (μB)
filling 1  -101870.49976  2.07      Ce +0.94,+0.94,+0.94,+0.94
filling 2  -101870.46759  2.063     Ce +0.95,+0.94,+0.94,+0.94

The primitive cell to which the supercells and wavevectors below refer, and its spins, polymorph F2
a =   8.3400   0.0016   0.0138  (Å; length 8.340)
b =  -3.9299   8.9437   0.0374  (Å; length 9.769)
c =  -3.9253  -2.4722   8.5674  (Å; length 9.743)
element  fractional position   moment (μB)
Ce       0.7803 0.4214 0.2526  +0.95
Ce       0.2713 0.0024 0.6615  +0.95
Ce       0.2203 0.5790 0.7471  +0.95
Ce       0.7295 0.9981 0.3383  +0.95

Collinear spin orders in r²SCAN+U, polymorph F2, with the occupation matrices held (which in tests changed such energies by up to about a third): the lowest 14 of 20, each against parallel spins in its own supercell (rows of the matrix on the primitive cell)
supercell    spins     above parallel (meV a primitive cell)  gap (eV)
101/011/002  udddduuu  -0.004                                 2.00
110/020/001  udddduuu  0.025                                  2.00
101/011/002  uududdud  0.032                                  2.00
100/011/002  uuuudddd  0.035                                  2.00
100/011/002  uduududd  0.037                                  2.00
100/010/001  uuud      0.038                                  2.00
100/011/002  uuuddddu  0.041                                  2.00
200/010/001  uudddduu  0.055                                  2.00
200/010/001  udduduud  0.065                                  2.00
100/011/002  udddduuu  0.065                                  2.00
100/010/001  udud      0.070                                  2.00
200/010/001  ududdudu  0.095                                  2.00
100/010/001  uudd      0.098                                  2.00
200/010/001  uuuudddd  0.106                                  2.00

The order that is called the lowest from here on, polymorph F2
uuuu in 100/010/001
It lies 0.004 meV a primitive cell above udddduuu in 101/011/002, and is taken because a near-tie goes to the earlier supercell in a fixed list, and to parallel spins.

Heisenberg fit, E = −Σ J s·s′ over pairs of unit spins within 7.0 Å, polymorph F2: 20 orders, rms energy 0.102 meV, rms miss of an order that is left out 0.010 meV
pair   distance (Å)  pairs a cell  J (meV)  error (meV)
Ce–Ce  4.16–4.16     2             -0.006   0.001
Ce–Ce  4.33–4.33     1             -0.009   0.001
Ce–Ce  4.39–4.39     1             0.045    0.001
Ce–Ce  5.48–5.48     2             0.008    0.001
Ce–Ce  5.58–5.58     2             0.008    0.001
Ce–Ce  5.85–5.86     3             0.007    0.001
Ce–Ce  6.06–6.06     1             0.004    0.001
Ce–Ce  6.17–6.17     1             0.001    0.001

Our DFT code, HSE06, polymorph F2, the lowest order, run in supercell 101/011/002
Crystal: 96 atoms, lattice volume = 1280.981 Å³
Magnetization: 8.0000 μB (432.0000 up, 424.0000 down)
Absolute magnetization: 8.6210 μB (∫|ρ↑−ρ↓|, with the PAW one-centre terms)
E sigma→0 (E₀):  -203720.600236 eV

Our DFT code, HSE06, polymorph F2, a rival (udddduuu in 101/011/002), run in supercell 101/011/002
Crystal: 96 atoms, lattice volume = 1280.981 Å³
Magnetization: 0.0000 μB (428.0000 up, 428.0000 down)
Absolute magnetization: 8.5639 μB (∫|ρ↑−ρ↓|, with the PAW one-centre terms)
E sigma→0 (E₀):  -203720.600184 eV

That rival above the lowest order, polymorph F2. It is the closest among the orders that fit one supercell with the lowest, kept their moments before the hybrid and differ from it in the fitted pairs' alignments. The hybrid's difference is rounded to a hundredth of a meV
functional  meV a primitive cell
r²SCAN+U    -0.004
HSE06       0.030

Classical Monte Carlo on the fitted couplings, without anisotropy, polymorph F2. The order parameter m is the root of the spins' share in their strongest wavevector, and the other columns are the largest cell's. χ is from the net moment's mean square with nothing subtracted, so in a cell with a net moment it grows with the cell
T (K)   m, 384 spins  m, 1152 spins  m, 4800 spins  C (k_B a spin)  χ (μB/T a spin)  net moment / saturation  wavevector
0.0185  0.884         0.871          0.830          0.91            11.9             0.014                    0.5 0.5 0.5
0.0245  0.844         0.830          0.804          1.09            12.4             0.016                    0.5 0.5 0.5
0.0326  0.783         0.763          0.736          1.23            12.3             0.019                    0.5 0.5 0.5
0.0432  0.696         0.668          0.618          1.26            13.1             0.022                    0.5 0.5 0.5
0.0573  0.492         0.402          0.354          1.65            15.7             0.028                    0.5 0.5 0.5
0.0761  0.275         0.183          0.103          0.97            13.6             0.030                    0.417 0.3 0.6
0.101   0.226         0.143          0.078          0.68            7.48             0.026                    0.5 0.4 0.5
0.134   0.210         0.131          0.069          0.46            4.33             0.023                    0.167 0.2 0.9

Peaks in that Monte Carlo, polymorph F2
spins  peak of m's variance (K)  maximum of smoothed C (K)  its height (k_B a spin)
384    0.06                      0.0615                     1.71
1152   0.06                      0.0573                     1.88
4800   0.06                      0.0534                     1.66
peak of m's variance for 8 sets of couplings drawn from the fit's errors, each cooled through half as many temperatures, 384 spins (K): 0.08, 0.06, 0.07, 0.02, 0.05, 0.06, 0.06, 0.07
their standard deviation (K): 0.02
m at the lowest temperature (0.00596 K), from the smallest cell to the largest: 0.963, 0.957, 0.782
the largest cell's strongest wavevector at the 33 temperatures below the peak: 0.5 0.5 0.5 at 33
its highest m there: 0.936

The lowest order after its own relaxation in r²SCAN+U+D4, polymorph F2
state         atoms  volume (Å³ an atom)  space group  E (eV)         gap (eV)  moments (μB)
lowest order  48     13.344               P-1          -102051.05773  1.992     Ce +0.95,+0.95,+0.95,+0.95



Our DFT code, the run with spin–orbit coupling, polymorph F2. Fully relativistic potentials give this energy a zero of its own.
r²SCAN+U gives a shell that isn't half full too little orbital moment, in an f shell by several times, so its orbital and total moments here are unreliable
Magnetization: |M| = 3.9618 μB,  M = (+3.9618, +0.0005, -0.0002) μB
E sigma→0 (E₀):  -101948.359447 eV
--- Hubbard shell moments (per corrected site; Tr N in electrons; μ in μ_B) ---
  shell 0 (Ce): Tr N=1.1261  μ_S=(+0.9871, -0.0001, -0.0001)  μ_L=(-0.2018, +0.0015, +0.0035)  μ=(+0.7853, +0.0013, +0.0034)
  shell 1 (Ce): Tr N=1.1231  μ_S=(+0.9823, -0.0000, -0.0002)  μ_L=(-0.2005, +0.0031, +0.0024)  μ=(+0.7819, +0.0030, +0.0022)
  shell 2 (Ce): Tr N=1.1261  μ_S=(+0.9871, -0.0001, -0.0001)  μ_L=(-0.2018, +0.0014, +0.0036)  μ=(+0.7853, +0.0013, +0.0035)
  shell 3 (Ce): Tr N=1.1231  μ_S=(+0.9823, -0.0000, -0.0001)  μ_L=(-0.2005, +0.0030, +0.0020)  μ=(+0.7818, +0.0030, +0.0018)

Our DFT code, high-frequency dielectric tensor by linear response in HSE06, polymorph F2, and the hybrid's share of exact exchange
  4.214   -0.123   -0.170
 -0.123    4.258    0.102
 -0.169    0.102    4.275
3 / trace = 3 / 12.748 = 0.235

On the structure relaxed in r2SCAN+EpsX+D4, polymorph F2 (48 atoms, P-1, 13.226 Å³ an atom). The gaps are between the points of a coarse k-mesh, and so are upper limits
method and order              E (eV)         gap (eV)  net moment (μB)  moments (μB)
r2SCAN+EpsX+D4, lowest order  -102011.16371  3.062     4.0              Ce +0.95,+0.95,+0.95,+0.95
HSE06+D4, lowest order        -101870.8284   2.135     4.0              Ce +0.94,+0.94,+0.94,+0.94

The lowest order's own cell after that relaxation, and its moments over 0.3 μB, polymorph F2
a =   8.3155   0.0014   0.0146  (Å; length 8.316)
b =  -3.9185   8.9075   0.0042  (Å; length 9.731)
c =  -3.9127  -2.4934   8.5602  (Å; length 9.737)
element  fractional position   moment (μB)
Ce       0.7811 0.4206 0.2550  +0.95
Ce       0.2717 0.0035 0.6614  +0.95
Ce       0.2196 0.5799 0.7448  +0.95
Ce       0.7289 0.9970 0.3384  +0.95

### Limits

An order is the lowest only among the collinear ones that were tried, and on the one state of the open shells that they started from. Any temperature is for classical spins with fitted couplings. For an open f shell that isn't half filled, those leave out the shell's large anisotropy, and the temperature is no prediction.

## Charges and bonding of CeCr2AgO8 in polymorph F2

Values are for ordering F2-1 (P-1) alone. It stands for 88% of this polymorph's weight at 300 K, which includes any orderings that have no DFT of their own.

Bader's analysis divides space at the surfaces across which the electron density has no gradient, so that each nucleus has a basin. The basins were found in the density of all electrons, rebuilt from the projector-augmented waves, with the weights of Yu and Trinkle in critic2. The smooth valence density was then added up in them, since a grid can't resolve the cusps at the nuclei.

The cell has 48 atoms, and these vectors in Å, which fix the axes x, y and z and all fractional coordinates: a₁ = (8.2517, 0.0070, 0.0124); a₂ = (-3.8824, 8.8737, 0.0137); a₃ = (-3.8866, -2.4793, 8.5602). The density is that of r²SCAN+rVV10 in VASP at 600 eV, on a 3×2×2 mesh of k-points, and is tabulated on a grid of 120×144×144 points. A Hubbard U − J of 4.9 eV on the f shell of Ce is added, as calculated in VASP for this composition, chosen within the range tried to match HSE06's gap, and the structure is kept as it was relaxed, without a U and with the relaxation's own spins. The spins are in the lowest collinear order that was found for a cell of 48 atoms, with all parallel.

```
       N       E                     dE             d eps       ncg     rms          rms(c)
DAV:   1    -0.614113294137E+03   -0.61411E+03   -0.70871E-04  9435   0.221E-01    0.583E-02
DAV:   2    -0.614113277793E+03    0.16345E-04   -0.79805E-05  7140   0.106E-01    0.385E-02
DAV:   3    -0.614113262192E+03    0.15600E-04   -0.30468E-05  6410   0.772E-02    0.114E-02
DAV:   4    -0.614113265099E+03   -0.29066E-05   -0.31863E-05  6370   0.591E-02    0.102E-02
DAV:   5    -0.614113266530E+03   -0.14312E-05   -0.16906E-05  6110   0.434E-02
   1 F= -.61411327E+03 E0= -.61411327E+03  d E =-.564529E-76  mag=     4.0000
```

This is critic2's table, with the atoms in order of atomic number. Volumes are in bohr³, each of 0.14818 Å³. The last column has the valence electrons in each basin, and the columns cp, ncp and mult, which label the sites, aren't used. Nor are Pop and Lap, the sums of the whole density and its Laplacian, which the cusps spoil.

```
* Integrated atomic properties
# Integrable properties 1 to 4
# Id   cp   ncp   Name  Z   mult     Volume            Pop             Lap          electrons
  1    1    1      O    8   --   9.59315994E+01  8.87277879E+00 -5.59016151E+00  6.89153676E+00
  2    2    2      O    8   --   9.91384105E+01  8.93152479E+00 -6.57838719E-01  6.95139314E+00
  3    3    3      O    8   --   9.10166054E+01  8.88505331E+00  3.19710841E+00  6.89901854E+00
  4    4    4      O    8   --   9.34554040E+01  8.91690812E+00 -9.78322493E-01  6.92217358E+00
  5    5    5      O    8   --   8.38195890E+01  8.87324135E+00  4.83032583E-01  6.87922742E+00
  6    6    6      O    8   --   9.16943012E+01  8.89673501E+00  2.97157855E+00  6.90691716E+00
  7    7    7      O    8   --   9.36324148E+01  9.04874573E+00 -3.85095047E+00  7.05469392E+00
  8    8    8      O    8   --   9.77419016E+01  8.80259992E+00  2.72841690E-01  6.81326787E+00
  9    9    9      O    8   --   9.04594991E+01  9.01375459E+00  1.33180089E+00  7.01561415E+00
  10   10   10     O    8   --   8.83336097E+01  8.87944067E+00  2.89576862E+00  6.89362956E+00
  11   11   11     O    8   --   8.41824633E+01  9.00349288E+00 -2.01700357E+00  6.99080821E+00
  12   12   12     O    8   --   9.15308995E+01  8.83451308E+00  2.29596963E+00  6.83673446E+00
  13   13   13     O    8   --   8.84008758E+01  8.86066744E+00  2.93190952E+00  6.88517140E+00
  14   14   14     O    8   --   9.66791914E+01  8.91038867E+00  4.38382682E-02  6.91234164E+00
  15   15   15     O    8   --   9.22556247E+01  8.93160068E+00 -7.65753367E-01  6.94868214E+00
  16   16   16     O    8   --   8.95724641E+01  8.97506387E+00 -6.40413449E+00  6.98467795E+00
  17   17   2      O    8   --   9.91384105E+01  8.93152479E+00 -6.57838719E-01  6.95139314E+00
  18   18   1      O    8   --   9.59315994E+01  8.87277879E+00 -5.59016151E+00  6.89153676E+00
  19   19   4      O    8   --   9.34554040E+01  8.91690812E+00 -9.78322492E-01  6.92217358E+00
  20   20   3      O    8   --   9.10166054E+01  8.88505331E+00  3.19710841E+00  6.89901854E+00
  21   21   6      O    8   --   9.16943012E+01  8.89673501E+00  2.97157855E+00  6.90691716E+00
  22   22   5      O    8   --   8.38195890E+01  8.87324135E+00  4.83032583E-01  6.87922742E+00
  23   23   8      O    8   --   9.77419016E+01  8.80259992E+00  2.72841690E-01  6.81326787E+00
  24   24   7      O    8   --   9.36324148E+01  9.04874573E+00 -3.85095047E+00  7.05469392E+00
  25   25   10     O    8   --   8.83336097E+01  8.87944067E+00  2.89576862E+00  6.89362956E+00
  26   26   9      O    8   --   9.04594991E+01  9.01375459E+00  1.33180089E+00  7.01561415E+00
  27   27   12     O    8   --   9.15308995E+01  8.83451308E+00  2.29596963E+00  6.83673446E+00
  28   28   11     O    8   --   8.41824633E+01  9.00349288E+00 -2.01700357E+00  6.99080821E+00
  29   29   14     O    8   --   9.66791914E+01  8.91038867E+00  4.38382687E-02  6.91234164E+00
  30   30   13     O    8   --   8.84008758E+01  8.86066744E+00  2.93190952E+00  6.88517140E+00
  31   31   16     O    8   --   8.95724641E+01  8.97506387E+00 -6.40413449E+00  6.98467795E+00
  32   32   15     O    8   --   9.22556247E+01  8.93160068E+00 -7.65753366E-01  6.94868214E+00
  33   33   17     Cr   24  --   4.91671890E+01  2.16106839E+01  4.95219666E-01  1.18776073E+01
  34   34   18     Cr   24  --   4.98026961E+01  2.11259021E+01  6.98432731E-01  1.18732457E+01
  35   35   19     Cr   24  --   4.87699827E+01  2.11448273E+01  1.52933115E+00  1.18717619E+01
  36   36   20     Cr   24  --   4.97232719E+01  2.18308118E+01  2.42014356E+00  1.18670953E+01
  37   37   18     Cr   24  --   4.98026961E+01  2.11259021E+01  6.98432732E-01  1.18732457E+01
  38   38   17     Cr   24  --   4.91671890E+01  2.16106839E+01  4.95219666E-01  1.18776073E+01
  39   39   20     Cr   24  --   4.97232719E+01  2.18308118E+01  2.42014356E+00  1.18670953E+01
  40   40   19     Cr   24  --   4.87699827E+01  2.11448273E+01  1.52933115E+00  1.18717619E+01
  41   41   21     Ag   47  --   1.18200784E+02  4.48351410E+01  1.11568859E+00  1.81447930E+01
  42   42   22     Ag   47  --   1.14882118E+02  4.51048985E+01  3.70418335E+00  1.81380560E+01
  43   43   21     Ag   47  --   1.18200784E+02  4.48351410E+01  1.11568860E+00  1.81447930E+01
  44   44   22     Ag   47  --   1.14882118E+02  4.51048985E+01  3.70418335E+00  1.81380560E+01
  45   45   23     Ce   58  --   1.10317757E+02  5.60092528E+01 -7.99214386E+00  9.71812034E+00
  46   46   24     Ce   58  --   1.09815236E+02  6.28089079E+01  1.86946125E+00  9.72343324E+00
  47   47   23     Ce   58  --   1.10317757E+02  5.60092528E+01 -7.99214386E+00  9.71812034E+00
  48   48   24     Ce   58  --   1.09815236E+02  6.28089079E+01  1.86946125E+00  9.72343324E+00
------------------------------------------------------------------------------------------------
  Sum                            4.23704778E+03  8.74213868E+02  7.29327709E-12  4.28000001E+02
```

critic2 took 6.8 s, reading the grids included, with 16 threads (Intel(R) Xeon(R) Processor).

The basins hold 428.000 of the cell's 428 valence electrons, and fill 627.87 of its 627.87 Å³. An atom's charge is the valence count that the calculation gives it, less the electrons N in its basin. Its radius is that of a sphere of the basin's volume.

The moments are sums of VASP's spin density in soft-edged spheres round the atoms, as large as can be without overlapping (radii Ce 1.09 Å). They miss the spin between the spheres, so they can lie below VASP's projected moments.

| Site | Atoms | Fractional position | Valence | N | Charge (e) | Volume (Å³) | Radius (Å) | Moment in a sphere (μB) |
| --- | --- | --- | --- | --- | --- | --- | --- | --- |
| Ce1 | 2 | 0.783 0.422 0.256 | 12 | 9.718 | +2.282 | 16.35 | 1.57 | +0.94, +0.94 |
| Ce2 | 2 | 0.268 0.000 0.660 | 12 | 9.723 | +2.277 | 16.27 | 1.57 | +0.95, +0.95 |
| Cr1 | 2 | 0.786 0.668 0.499 | 14 | 11.878 | +2.122 | 7.29 | 1.20 | +0.01, +0.01 |
| Cr2 | 2 | 0.188 0.807 0.983 | 14 | 11.873 | +2.127 | 7.38 | 1.21 | +0.01, +0.01 |
| Cr3 | 2 | 0.704 0.756 0.085 | 14 | 11.872 | +2.128 | 7.23 | 1.20 | 0.00, 0.00 |
| Cr4 | 2 | 0.297 0.769 0.423 | 14 | 11.867 | +2.133 | 7.37 | 1.21 | 0.00, 0.00 |
| Ag1 | 2 | 0.229 0.096 0.227 | 19 | 18.145 | +0.855 | 17.52 | 1.61 | 0.00, 0.00 |
| Ag2 | 2 | 0.728 0.507 0.836 | 19 | 18.138 | +0.862 | 17.02 | 1.60 | 0.00, 0.00 |
| O1 | 2 | 0.220 0.902 0.393 | 6 | 6.891 | -0.891 | 14.22 | 1.50 | 0.00, 0.00 |
| O2 | 2 | 0.762 0.611 0.109 | 6 | 6.951 | -0.951 | 14.69 | 1.52 | 0.00, 0.00 |
| O3 | 2 | 0.890 0.934 0.186 | 6 | 6.899 | -0.899 | 13.49 | 1.48 | 0.00, 0.00 |
| O4 | 2 | 0.122 0.595 0.306 | 6 | 6.922 | -0.922 | 13.85 | 1.49 | 0.00, 0.00 |
| O5 | 2 | 0.554 0.742 0.160 | 6 | 6.879 | -0.879 | 12.42 | 1.44 | 0.00, 0.00 |
| O6 | 2 | 0.497 0.812 0.404 | 6 | 6.907 | -0.907 | 13.59 | 1.48 | 0.00, 0.00 |
| O7 | 2 | 0.228 0.829 0.826 | 6 | 7.055 | -1.055 | 13.87 | 1.49 | -0.01, -0.01 |
| O8 | 2 | 0.723 0.654 0.636 | 6 | 6.813 | -0.813 | 14.48 | 1.51 | 0.00, 0.00 |
| O9 | 2 | 0.889 0.855 0.493 | 6 | 7.016 | -1.016 | 13.40 | 1.47 | 0.00, 0.00 |
| O10 | 2 | 0.160 0.628 0.981 | 6 | 6.894 | -0.894 | 13.09 | 1.46 | 0.00, 0.00 |
| O11 | 2 | 0.959 0.612 0.523 | 6 | 6.991 | -0.991 | 12.47 | 1.44 | 0.00, 0.00 |
| O12 | 2 | 0.985 0.810 0.960 | 6 | 6.837 | -0.837 | 13.56 | 1.48 | 0.00, 0.00 |
| O13 | 2 | 0.604 0.546 0.329 | 6 | 6.885 | -0.885 | 13.10 | 1.46 | 0.00, 0.00 |
| O14 | 2 | 0.378 0.938 0.145 | 6 | 6.912 | -0.912 | 14.33 | 1.51 | 0.00, 0.00 |
| O15 | 2 | 0.581 0.742 0.898 | 6 | 6.949 | -0.949 | 13.67 | 1.48 | 0.00, 0.00 |
| O16 | 2 | 0.354 0.777 0.610 | 6 | 6.985 | -0.985 | 13.27 | 1.47 | 0.00, 0.00 |

For an error bar the charges were found again in r²SCAN+U with lighter settings: 500 eV, a 1×1×1 mesh, a grid of 100×120×120 points and no rVV10.

```
* Integrated atomic properties
# Integrable properties 1 to 4
# Id   cp   ncp   Name  Z   mult     Volume            Pop             Lap          electrons
  1    1    1      O    8   --   9.57768433E+01  8.92278937E+00  1.41282738E-01  6.88484129E+00
  2    2    2      O    8   --   9.90463302E+01  8.98312380E+00 -8.54170401E-01  6.94686278E+00
  3    3    3      O    8   --   9.09140104E+01  8.92741476E+00  2.08522068E+00  6.89588149E+00
  4    4    4      O    8   --   9.32421919E+01  8.87409763E+00 -9.99926496E-01  6.91502979E+00
  5    5    5      O    8   --   8.36052311E+01  8.87445865E+00 -1.04339363E+00  6.87308093E+00
  6    6    6      O    8   --   9.16138747E+01  8.84640891E+00  4.77375443E-01  6.90331291E+00
  7    7    7      O    8   --   9.35351287E+01  9.01479092E+00 -8.89973935E+00  7.05032453E+00
  8    8    8      O    8   --   9.76185506E+01  8.77065690E+00 -1.30317426E+00  6.80726407E+00
  9    9    9      O    8   --   9.04015789E+01  8.98193962E+00 -6.82517776E-01  7.01175579E+00
  10   10   10     O    8   --   8.82145687E+01  8.85572554E+00 -4.98117248E+00  6.88854704E+00
  11   11   11     O    8   --   8.40557143E+01  8.96128233E+00 -9.68540194E-01  6.98567758E+00
  12   12   12     O    8   --   9.13075382E+01  8.83141399E+00  1.70225534E+01  6.83004807E+00
  13   13   13     O    8   --   8.82402811E+01  8.83322232E+00 -1.38495649E+00  6.87882549E+00
  14   14   14     O    8   --   9.65717395E+01  8.84340741E+00 -2.86805974E+00  6.90713752E+00
  15   15   15     O    8   --   9.21357725E+01  9.00350363E+00 -4.95572755E+00  6.94491174E+00
  16   16   16     O    8   --   8.93465124E+01  9.01367099E+00 -6.18917502E+00  6.97828722E+00
  17   17   2      O    8   --   9.90463302E+01  8.98312380E+00 -8.54170401E-01  6.94686278E+00
  18   18   1      O    8   --   9.57768433E+01  8.92278937E+00  1.41282738E-01  6.88484129E+00
  19   19   4      O    8   --   9.32421919E+01  8.87409763E+00 -9.99926496E-01  6.91502979E+00
  20   20   3      O    8   --   9.09140104E+01  8.92741476E+00  2.08522068E+00  6.89588149E+00
  21   21   6      O    8   --   9.16138747E+01  8.84640891E+00  4.77375443E-01  6.90331291E+00
  22   22   5      O    8   --   8.36052311E+01  8.87445865E+00 -1.04339363E+00  6.87308093E+00
  23   23   8      O    8   --   9.76185506E+01  8.77065690E+00 -1.30317426E+00  6.80726407E+00
  24   24   7      O    8   --   9.35351287E+01  9.01479092E+00 -8.89973935E+00  7.05032453E+00
  25   25   10     O    8   --   8.82145687E+01  8.85572554E+00 -4.98117248E+00  6.88854704E+00
  26   26   9      O    8   --   9.04015789E+01  8.98193962E+00 -6.82517776E-01  7.01175579E+00
  27   27   12     O    8   --   9.13075382E+01  8.83141399E+00  1.70225534E+01  6.83004807E+00
  28   28   11     O    8   --   8.40557143E+01  8.96128233E+00 -9.68540194E-01  6.98567758E+00
  29   29   14     O    8   --   9.65717395E+01  8.84340741E+00 -2.86805974E+00  6.90713752E+00
  30   30   13     O    8   --   8.82402811E+01  8.83322232E+00 -1.38495649E+00  6.87882549E+00
  31   31   16     O    8   --   8.93465124E+01  9.01367099E+00 -6.18917502E+00  6.97828722E+00
  32   32   15     O    8   --   9.21357725E+01  9.00350363E+00 -4.95572755E+00  6.94491174E+00
  33   33   17     Cr   24  --   4.95723245E+01  2.10223981E+01  2.14576722E+00  1.18979972E+01
  34   34   18     Cr   24  --   5.01857449E+01  2.53509755E+01  3.33392140E+00  1.18937430E+01
  35   35   19     Cr   24  --   4.91815798E+01  2.08057018E+01  1.23548403E+00  1.18930386E+01
  36   36   20     Cr   24  --   5.01462175E+01  2.08783463E+01  1.78772164E+00  1.18874704E+01
  37   37   18     Cr   24  --   5.01857449E+01  2.53509755E+01  3.33392140E+00  1.18937430E+01
  38   38   17     Cr   24  --   4.95723245E+01  2.10223981E+01  2.14576722E+00  1.18979972E+01
  39   39   20     Cr   24  --   5.01462175E+01  2.08783463E+01  1.78772164E+00  1.18874704E+01
  40   40   19     Cr   24  --   4.91815798E+01  2.08057018E+01  1.23548403E+00  1.18930386E+01
  41   41   21     Ag   47  --   1.18252336E+02  4.43984257E+01  3.55423084E+00  1.81443209E+01
  42   42   22     Ag   47  --   1.15103214E+02  4.45668468E+01  2.97577305E+00  1.81406624E+01
  43   43   21     Ag   47  --   1.18252336E+02  4.43984257E+01  3.55423084E+00  1.81443209E+01
  44   44   22     Ag   47  --   1.15103214E+02  4.45668468E+01  2.97577305E+00  1.81406624E+01
  45   45   23     Ce   58  --   1.10479766E+02  5.24667256E+01 -4.33320865E-01  9.71883597E+00
  46   46   24     Ce   58  --   1.09976839E+02  5.58457604E+01  8.04543804E-01  9.72214497E+00
  47   47   23     Ce   58  --   1.10479766E+02  5.24667256E+01 -4.33320865E-01  9.71883597E+00
  48   48   24     Ce   58  --   1.09976839E+02  5.58457604E+01  8.04543803E-01  9.72214497E+00
------------------------------------------------------------------------------------------------
  Sum                            4.23704778E+03  8.55746174E+02 -5.39934764E-12  4.28000003E+02
```

critic2 took 6.9 s, reading the grids included, with 16 threads (AMD EPYC).

Then they were found with those settings in the hybrid HSE06, with no U.

```
       N       E                     dE             d eps       ncg     rms          rms(c)
DAV:   1    -0.451974256996E+03   -0.45197E+03   -0.85966E+00  1840   0.322E+01    0.840E+00
DAV:   2    -0.451370364105E+03    0.60389E+00   -0.18347E+00  1952   0.194E+01    0.460E+00
DAV:   3    -0.451541173227E+03   -0.17081E+00   -0.39721E-01  1984   0.436E+00    0.418E+00
DAV:   4    -0.451480992508E+03    0.60181E-01   -0.15973E-01  1952   0.586E+00    0.280E+00
DAV:   5    -0.451494582483E+03   -0.13590E-01   -0.56087E-02  1824   0.176E+00    0.199E+00
DAV:   6    -0.451492607670E+03    0.19748E-02   -0.11353E-02  1360   0.176E+00    0.147E+00
DAV:   7    -0.451492169164E+03    0.43851E-03   -0.27518E-03   864   0.774E-01    0.109E+00
DAV:   8    -0.451492286622E+03   -0.11746E-03   -0.27503E-03   864   0.442E-01    0.846E-01
DAV:   9    -0.451492278093E+03    0.85288E-05   -0.12118E-03   720   0.466E-01    0.631E-01
DAV:  10    -0.451492460110E+03   -0.18202E-03   -0.19352E-03   720   0.185E-01    0.477E-01
DAV:  11    -0.451492571187E+03   -0.11108E-03   -0.77552E-04   672   0.292E-01    0.364E-01
DAV:  12    -0.451492691969E+03   -0.12078E-03   -0.10128E-03   656   0.151E-01    0.284E-01
DAV:  13    -0.451492802048E+03   -0.11008E-03   -0.54027E-04   624   0.189E-01    0.217E-01
DAV:  14    -0.451492905614E+03   -0.10357E-03   -0.78552E-04   656   0.129E-01
   1 F= -.45149291E+03 E0= -.45149291E+03  d E =-.188707E-37  mag=     4.0000
```

```
* Integrated atomic properties
# Integrable properties 1 to 4
# Id   cp   ncp   Name  Z   mult     Volume            Pop             Lap          electrons
  1    1    1      O    8   --   9.58467648E+01  8.93124742E+00 -1.03165893E-01  6.89336435E+00
  2    2    2      O    8   --   9.92366868E+01  8.99509755E+00 -8.25347948E-01  6.95888183E+00
  3    3    3      O    8   --   9.09903365E+01  8.93668782E+00  2.16135771E+00  6.90510962E+00
  4    4    4      O    8   --   9.33697563E+01  8.88542656E+00 -9.49597021E-01  6.92639046E+00
  5    5    5      O    8   --   8.35920999E+01  8.88216965E+00 -9.26829788E-01  6.88066460E+00
  6    6    6      O    8   --   9.17470078E+01  8.85663143E+00  4.85978029E-01  6.91359459E+00
  7    7    7      O    8   --   9.36781468E+01  9.03026102E+00 -8.41024859E+00  7.06568653E+00
  8    8    8      O    8   --   9.76875478E+01  8.77393504E+00 -1.30983523E+00  6.81068190E+00
  9    9    9      O    8   --   9.05858404E+01  8.99586895E+00 -8.76580993E-01  7.02563964E+00
  10   10   10     O    8   --   8.83261689E+01  8.86462909E+00 -4.67223545E+00  6.89742518E+00
  11   11   11     O    8   --   8.40748201E+01  8.97220354E+00 -9.46514249E-01  6.99658614E+00
  12   12   12     O    8   --   9.14181598E+01  8.83686420E+00  1.71462955E+01  6.83558561E+00
  13   13   13     O    8   --   8.83048471E+01  8.84230156E+00 -1.13265345E+00  6.88793920E+00
  14   14   14     O    8   --   9.67072130E+01  8.85438912E+00 -2.73713267E+00  6.91808824E+00
  15   15   15     O    8   --   9.23302079E+01  9.01561037E+00 -4.85970867E+00  6.95694669E+00
  16   16   16     O    8   --   8.95315769E+01  9.02680404E+00 -5.97917051E+00  6.99141370E+00
  17   17   2      O    8   --   9.92366834E+01  8.99509736E+00 -8.25350269E-01  6.95888165E+00
  18   18   1      O    8   --   9.58467671E+01  8.93124738E+00 -1.03158291E-01  6.89336446E+00
  19   19   4      O    8   --   9.33697600E+01  8.88542655E+00 -9.49598287E-01  6.92639046E+00
  20   20   3      O    8   --   9.09903295E+01  8.93668771E+00  2.16135561E+00  6.90510950E+00
  21   21   6      O    8   --   9.17470080E+01  8.85663131E+00  4.85972121E-01  6.91359461E+00
  22   22   5      O    8   --   8.35920947E+01  8.88216951E+00 -9.26845040E-01  6.88066445E+00
  23   23   8      O    8   --   9.76875470E+01  8.77393485E+00 -1.30983822E+00  6.81068185E+00
  24   24   7      O    8   --   9.36781486E+01  9.03026101E+00 -8.41028123E+00  7.06568669E+00
  25   25   10     O    8   --   8.83261636E+01  8.86462899E+00 -4.67224187E+00  6.89742506E+00
  26   26   9      O    8   --   9.05858351E+01  8.99586875E+00 -8.76586197E-01  7.02563963E+00
  27   27   12     O    8   --   9.14181669E+01  8.83686425E+00  1.71462792E+01  6.83558558E+00
  28   28   11     O    8   --   8.40748214E+01  8.97220353E+00 -9.46514470E-01  6.99658649E+00
  29   29   14     O    8   --   9.67072167E+01  8.85438903E+00 -2.73713623E+00  6.91808818E+00
  30   30   13     O    8   --   8.83048508E+01  8.84230157E+00 -1.13265298E+00  6.88793923E+00
  31   31   16     O    8   --   8.95315748E+01  9.02680404E+00 -5.97918852E+00  6.99141361E+00
  32   32   15     O    8   --   9.23302054E+01  9.01561044E+00 -4.85967741E+00  6.95694671E+00
  33   33   17     Cr   24  --   4.95796429E+01  2.09789838E+01  2.06822166E+00  1.18545386E+01
  34   34   18     Cr   24  --   5.01993992E+01  2.53081639E+01  2.21477379E+00  1.18504783E+01
  35   35   19     Cr   24  --   4.91879065E+01  2.07617825E+01  1.21300904E+00  1.18491515E+01
  36   36   20     Cr   24  --   5.01546820E+01  2.08347979E+01  1.66942776E+00  1.18439144E+01
  37   37   18     Cr   24  --   5.01993973E+01  2.53081638E+01  2.21480245E+00  1.18504782E+01
  38   38   17     Cr   24  --   4.95796471E+01  2.09789847E+01  2.06822318E+00  1.18545388E+01
  39   39   20     Cr   24  --   5.01546830E+01  2.08347983E+01  1.66943039E+00  1.18439145E+01
  40   40   19     Cr   24  --   4.91879099E+01  2.07617828E+01  1.21300943E+00  1.18491517E+01
  41   41   21     Ag   47  --   1.17858968E+02  4.44163044E+01  3.45506653E+00  1.81621191E+01
  42   42   22     Ag   47  --   1.14747245E+02  4.45869193E+01  2.75260079E+00  1.81605583E+01
  43   43   21     Ag   47  --   1.17858961E+02  4.44163040E+01  3.45506430E+00  1.81621191E+01
  44   44   22     Ag   47  --   1.14747243E+02  4.45869200E+01  2.75259992E+00  1.81605583E+01
  45   45   23     Ce   58  --   1.09918558E+02  5.24522498E+01 -1.07273242E-01  9.70451450E+00
  46   46   24     Ce   58  --   1.09450315E+02  5.58340770E+01  6.69595844E-01  9.71072846E+00
  47   47   23     Ce   58  --   1.09918549E+02  5.24522417E+01 -1.07292613E-01  9.70451477E+00
  48   48   24     Ce   58  --   1.09450316E+02  5.58340753E+01  6.69592081E-01  9.71072821E+00
------------------------------------------------------------------------------------------------
  Sum                            4.23704778E+03  8.55746803E+02 -4.11015666E-12  4.28000003E+02
```

The error bar is the root of the sum of the squares of the two changes in each element's mean. It covers the settings and the choice between these two functionals, and not the choice of how to divide space.

| Element | First run (e) | Lighter settings (e) | HSE06 (e) | ± |
| --- | --- | --- | --- | --- |
| Ce | +2.279 | +2.280 | +2.292 | 0.013 |
| Cr | +2.128 | +2.107 | +2.150 | 0.048 |
| Ag | +0.859 | +0.857 | +0.839 | 0.019 |
| O | -0.924 | -0.919 | -0.929 | 0.011 |

Hirshfeld's rule divides space otherwise. It shares the density at each point among the atoms in proportion to their free, neutral densities, and usually gives smaller charges. Here it was applied to the smooth valence density of the first run.

```
* Integrated atomic properties
# Integrable properties 1 to 4
# Id   cp   ncp   Name  Z   mult     Volume            Pop             Lap          electrons
  1    1    1      O    8   --   6.34989864E+01  8.25298112E+00 -1.66137476E+00  6.27458505E+00
  2    2    2      O    8   --   6.36524918E+01  8.28810255E+00 -1.74122297E+00  6.31051195E+00
  3    3    3      O    8   --   6.18897066E+01  8.26933869E+00 -1.64639301E+00  6.28613870E+00
  4    4    4      O    8   --   6.17290875E+01  8.28559840E+00 -1.71805612E+00  6.29352036E+00
  5    5    5      O    8   --   5.80049344E+01  8.25900514E+00 -1.67989035E+00  6.26773257E+00
  6    6    6      O    8   --   6.15500665E+01  8.28089406E+00 -1.68850275E+00  6.29376564E+00
  7    7    7      O    8   --   5.85785475E+01  8.31519395E+00 -2.08046684E+00  6.32299643E+00
  8    8    8      O    8   --   6.61904327E+01  8.25764055E+00 -1.36879800E+00  6.27158460E+00
  9    9    9      O    8   --   5.84772276E+01  8.30316675E+00 -2.00068251E+00  6.30738711E+00
  10   10   10     O    8   --   6.06831677E+01  8.26651733E+00 -1.61667337E+00  6.28358417E+00
  11   11   11     O    8   --   5.54527154E+01  8.29136109E+00 -2.01804692E+00  6.28125954E+00
  12   12   12     O    8   --   6.38394346E+01  8.28378105E+00 -1.39607525E+00  6.28927897E+00
  13   13   13     O    8   --   6.04328045E+01  8.24981823E+00 -1.62722548E+00  6.27711915E+00
  14   14   14     O    8   --   6.33637092E+01  8.28757097E+00 -1.68106570E+00  6.29240942E+00
  15   15   15     O    8   --   6.11544232E+01  8.28898465E+00 -1.72986874E+00  6.30865265E+00
  16   16   16     O    8   --   5.86215610E+01  8.28016264E+00 -1.93105670E+00  6.29238025E+00
  17   17   2      O    8   --   6.36524918E+01  8.28810255E+00 -1.74122297E+00  6.31051195E+00
  18   18   1      O    8   --   6.34989864E+01  8.25298112E+00 -1.66137476E+00  6.27458505E+00
  19   19   4      O    8   --   6.17290875E+01  8.28559840E+00 -1.71805612E+00  6.29352036E+00
  20   20   3      O    8   --   6.18897066E+01  8.26933869E+00 -1.64639301E+00  6.28613870E+00
  21   21   6      O    8   --   6.15500665E+01  8.28089406E+00 -1.68850275E+00  6.29376564E+00
  22   22   5      O    8   --   5.80049344E+01  8.25900514E+00 -1.67989035E+00  6.26773257E+00
  23   23   8      O    8   --   6.61904327E+01  8.25764055E+00 -1.36879800E+00  6.27158460E+00
  24   24   7      O    8   --   5.85785475E+01  8.31519395E+00 -2.08046684E+00  6.32299643E+00
  25   25   10     O    8   --   6.06831677E+01  8.26651733E+00 -1.61667337E+00  6.28358417E+00
  26   26   9      O    8   --   5.84772276E+01  8.30316675E+00 -2.00068251E+00  6.30738711E+00
  27   27   12     O    8   --   6.38394346E+01  8.28378105E+00 -1.39607525E+00  6.28927897E+00
  28   28   11     O    8   --   5.54527154E+01  8.29136109E+00 -2.01804692E+00  6.28125954E+00
  29   29   14     O    8   --   6.33637092E+01  8.28757097E+00 -1.68106570E+00  6.29240942E+00
  30   30   13     O    8   --   6.04328045E+01  8.24981823E+00 -1.62722548E+00  6.27711915E+00
  31   31   16     O    8   --   5.86215610E+01  8.28016264E+00 -1.93105670E+00  6.29238025E+00
  32   32   15     O    8   --   6.11544232E+01  8.28898465E+00 -1.72986874E+00  6.30865265E+00
  33   33   17     Cr   24  --   1.11543864E+02  2.30215809E+01  2.95245254E+00  1.32742273E+01
  34   34   18     Cr   24  --   1.14977563E+02  2.25574911E+01  3.06750270E+00  1.32912091E+01
  35   35   19     Cr   24  --   1.11833249E+02  2.25759037E+01  3.04317964E+00  1.32887403E+01
  36   36   20     Cr   24  --   1.14608647E+02  2.32492459E+01  2.96155984E+00  1.32714885E+01
  37   37   18     Cr   24  --   1.14977563E+02  2.25574911E+01  3.06750270E+00  1.32912091E+01
  38   38   17     Cr   24  --   1.11543864E+02  2.30215809E+01  2.95245254E+00  1.32742273E+01
  39   39   20     Cr   24  --   1.14608647E+02  2.32492459E+01  2.96155984E+00  1.32714885E+01
  40   40   19     Cr   24  --   1.11833249E+02  2.25759037E+01  3.04317964E+00  1.32887403E+01
  41   41   21     Ag   47  --   1.44057084E+02  4.52640712E+01  1.26629378E+00  1.85742768E+01
  42   42   22     Ag   47  --   1.40584971E+02  4.55423306E+01  1.28208351E+00  1.85761078E+01
  43   43   21     Ag   47  --   1.44057084E+02  4.52640712E+01  1.26629378E+00  1.85742768E+01
  44   44   22     Ag   47  --   1.40584971E+02  4.55423306E+01  1.28208351E+00  1.85761078E+01
  45   45   23     Ce   58  --   2.03002124E+02  5.78194143E+01  6.50640863E+00  1.15338389E+01
  46   46   24     Ce   58  --   2.00797089E+02  6.46167792E+01  6.50591883E+00  1.15372053E+01
  47   47   23     Ce   58  --   2.03002124E+02  5.78194143E+01  6.50640863E+00  1.15338389E+01
  48   48   24     Ce   58  --   2.00797089E+02  6.46167792E+01  6.50591883E+00  1.15372053E+01
------------------------------------------------------------------------------------------------
  Sum                            4.23704778E+03  8.74213868E+02 -3.23407079E-10  4.28000001E+02
```

critic2 took 19.9 s, reading the grids included, with 16 threads (Intel(R) Xeon(R) Processor).

| Element | Valence | Mean N | Hirshfeld charge (e) | Bader charge (e) |
| --- | --- | --- | --- | --- |
| Ce | 12 | 11.535 | +0.465 | +2.279 |
| Cr | 14 | 13.281 | +0.719 | +2.128 |
| Ag | 19 | 18.575 | +0.425 | +0.859 |
| O | 6 | 6.291 | -0.291 | -0.924 |

The nominal charges are oxidation states that were assumed with the composition, and not calculated, so they need not be this structure's. Against them the mean Bader charges are Ce +2.28 for +3 (76%), Cr +2.13 for +6 (35%), Ag +0.86 for +1 (86%) and O -0.92 for -2 (46%).

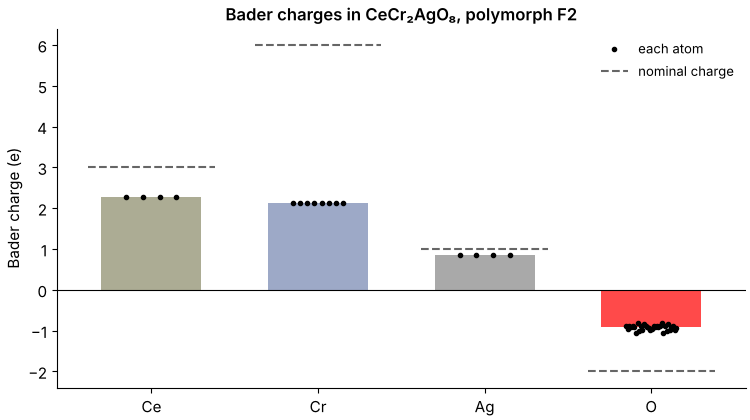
The Bader charge of each atom (dots) and each element's mean (bars), with the assumed nominal charges (dashed).

Neighbours are pairs with no third atom in the sphere that they span, and within 1.2 times either atom's nearest distance, with each distance scaled by the two covalent radii. A contact with under a fifth of the density of the densest one between the same elements is left out, as is one whose line dips twice. Along each pair's straight line the density of all electrons was interpolated, and its least value found. That lies close to the bond critical point of an unbent bond. It is low where closed shells touch, and higher where electrons are shared. Its place divides the distance into two radii.

| Pair | Distance (Å) | In the cell | Least density (e/Å³) | First radius (Å) | Second radius (Å) |
| --- | --- | --- | --- | --- | --- |
| Cr1–O8 | 1.612 | 2 | 1.763 | 0.84 | 0.77 |
| Cr2–O12 | 1.617 | 2 | 1.741 | 0.84 | 0.78 |
| Cr4–O6 | 1.628 | 2 | 1.669 | 0.83 | 0.80 |
| Cr3–O5 | 1.635 | 2 | 1.657 | 0.85 | 0.78 |
| Cr2–O14 | 1.642 | 2 | 1.614 | 0.84 | 0.80 |
| Cr4–O4 | 1.642 | 2 | 1.612 | 0.84 | 0.80 |
| Cr4–O1 | 1.643 | 2 | 1.620 | 0.84 | 0.81 |
| Cr1–O13 | 1.644 | 2 | 1.608 | 0.84 | 0.81 |
| Cr2–O10 | 1.647 | 2 | 1.599 | 0.84 | 0.81 |
| Cr3–O3 | 1.649 | 2 | 1.589 | 0.84 | 0.81 |
| Cr3–O2 | 1.654 | 2 | 1.559 | 0.84 | 0.81 |
| Cr3–O15 | 1.658 | 2 | 1.550 | 0.85 | 0.81 |
| Cr1–O11 | 1.664 | 2 | 1.519 | 0.85 | 0.82 |
| Cr4–O16 | 1.672 | 2 | 1.492 | 0.85 | 0.82 |
| Cr1–O9 | 1.677 | 2 | 1.470 | 0.86 | 0.82 |
| Cr2–O7 | 1.699 | 2 | 1.375 | 0.87 | 0.83 |
| Ce2–O6 | 2.403 | 2 | 0.378 | 1.30 | 1.11 |
| Ce2–O7 | 2.412 | 2 | 0.376 | 1.30 | 1.11 |
| Ce2–O5 | 2.419 | 2 | 0.380 | 1.31 | 1.11 |
| Ce1–O2 | 2.428 | 2 | 0.359 | 1.31 | 1.12 |
| Ce1–O4 | 2.432 | 2 | 0.357 | 1.31 | 1.12 |
| Ce1–O7 | 2.456 | 2 | 0.356 | 1.33 | 1.13 |
| Ce1–O15 | 2.457 | 2 | 0.341 | 1.33 | 1.13 |
| Ce2–O9 | 2.471 | 2 | 0.326 | 1.33 | 1.14 |
| Ce1–O11 | 2.498 | 2 | 0.303 | 1.35 | 1.15 |
| Ce1–O13 | 2.505 | 2 | 0.315 | 1.35 | 1.15 |
| Ce2–O1 | 2.510 | 2 | 0.306 | 1.36 | 1.15 |
| Ce1–O11 | 2.535 | 2 | 0.296 | 1.37 | 1.17 |
| Ce2–O3 | 2.538 | 2 | 0.298 | 1.37 | 1.17 |
| Ce1–O16 | 2.542 | 2 | 0.276 | 1.37 | 1.17 |
| Ce2–O14 | 2.546 | 2 | 0.270 | 1.37 | 1.17 |
| Ce2–O9 | 2.554 | 2 | 0.274 | 1.38 | 1.17 |
| Ce1–O10 | 2.579 | 2 | 0.265 | 1.39 | 1.19 |
| Ce2–O16 | 2.598 | 2 | 0.254 | 1.40 | 1.20 |
| Ag2–O13 | 2.363 | 2 | 0.305 | 1.25 | 1.11 |
| Ag2–O10 | 2.392 | 2 | 0.285 | 1.24 | 1.15 |
| Ag1–O3 | 2.447 | 2 | 0.252 | 1.27 | 1.17 |
| Ag1–O8 | 2.477 | 2 | 0.241 | 1.31 | 1.16 |
| Ag1–O12 | 2.486 | 2 | 0.231 | 1.32 | 1.17 |
| Ag2–O8 | 2.486 | 2 | 0.230 | 1.32 | 1.17 |
| Ag1–O15 | 2.491 | 2 | 0.232 | 1.30 | 1.20 |
| Ag2–O4 | 2.555 | 2 | 0.204 | 1.33 | 1.23 |
| Ag1–O1 | 2.566 | 2 | 0.192 | 1.33 | 1.23 |
| Ag1–O14 | 2.570 | 2 | 0.198 | 1.34 | 1.23 |
| Ag2–O5 | 2.614 | 2 | 0.173 | 1.39 | 1.23 |
| Ag2–O2 | 2.635 | 2 | 0.173 | 1.37 | 1.26 |
| Ag2–O12 | 2.659 | 2 | 0.165 | 1.38 | 1.28 |
| Ag1–O16 | 2.799 | 2 | 0.120 | 1.46 | 1.34 |

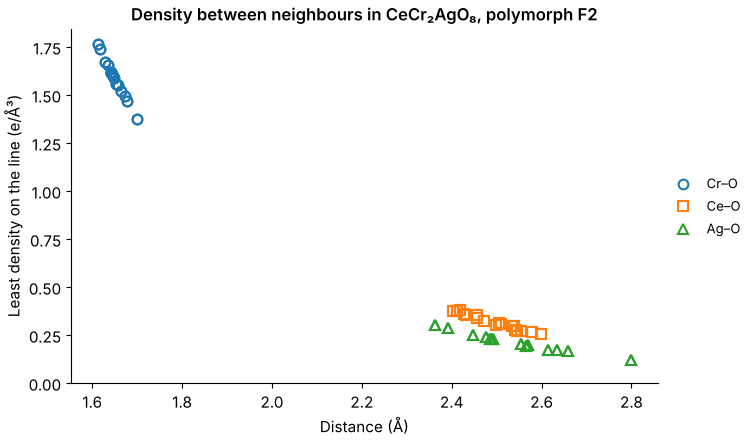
The least electron density on the straight line between each pair of neighbours, against their distance.

This is the density in e/Å³ along the densest contact of each pair of elements, against the share of the way from the first atom to the second.

| Share | Cr–O, 1.61 Å | Ce–O, 2.42 Å | Ag–O, 2.36 Å |
| --- | --- | --- | --- |
| 0.15 | 26.7 | 37.4 | 20.1 |
| 0.20 | 15.8 | 11.1 | 12.8 |
| 0.25 | 11.6 | 4.16 | 6.78 |
| 0.30 | 7.53 | 2.38 | 3.22 |
| 0.35 | 4.61 | 1.52 | 1.53 |
| 0.40 | 2.92 | 0.944 | 0.775 |
| 0.45 | 2.08 | 0.596 | 0.442 |
| 0.50 | 1.78 | 0.422 | 0.318 |
| 0.55 | 1.83 | 0.382 | 0.316 |
| 0.60 | 2.15 | 0.458 | 0.413 |
| 0.65 | 2.72 | 0.672 | 0.644 |
| 0.70 | 3.57 | 1.11 | 1.1 |
| 0.75 | 4.7 | 1.9 | 1.93 |
| 0.80 | 6.05 | 3.24 | 3.33 |
| 0.85 | 8.27 | 5.26 | 5.39 |

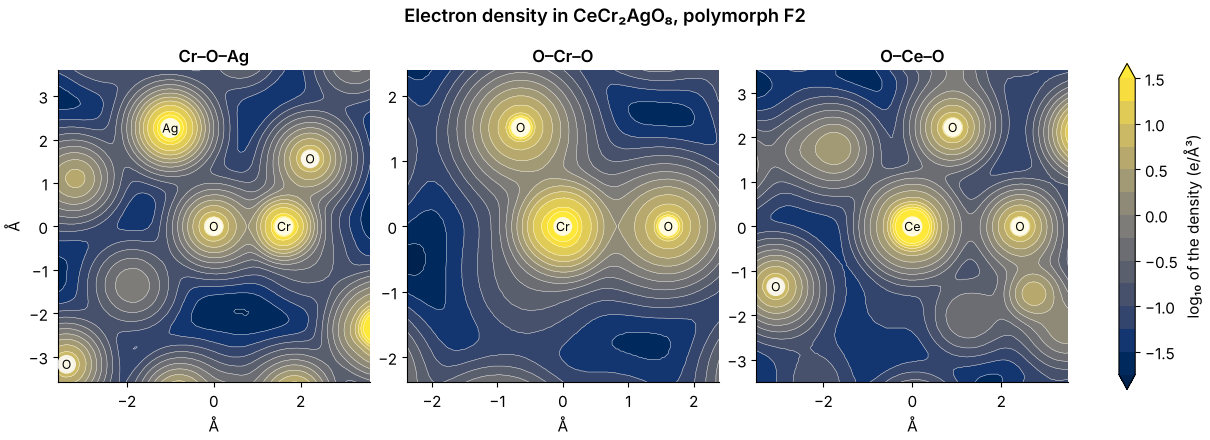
The density of all electrons in planes through Cr–O–Ag, O–Cr–O and O–Ce–O, with contours a quarter of a decade apart. Atoms within 0.35 Å of a plane are labelled.

The electron localisation function, ELF, is near 1 where electrons pair, 0.5 in a uniform gas, and near 0 between closed shells. It was found from the smooth valence orbitals, as the mean of the two spins', on a grid of 50×60×60 points, so it is only qualitative near a nucleus, and means nothing inside the cores. These are its values along the same lines.

| Share | Cr–O | Ce–O | Ag–O |
| --- | --- | --- | --- |
| 0.25 | 0.67 | 0.85 | 0.61 |
| 0.30 | 0.64 | 0.89 | 0.54 |
| 0.35 | 0.55 | 0.86 | 0.41 |
| 0.40 | 0.41 | 0.73 | 0.26 |
| 0.45 | 0.31 | 0.45 | 0.13 |
| 0.50 | 0.33 | 0.21 | 0.08 |
| 0.55 | 0.47 | 0.16 | 0.12 |
| 0.60 | 0.65 | 0.33 | 0.34 |
| 0.65 | 0.76 | 0.62 | 0.65 |
| 0.70 | 0.78 | 0.79 | 0.82 |
| 0.75 | 0.72 | 0.84 | 0.86 |

| Pair | Mean ELF where the density is least |
| --- | --- |
| Cr–O | 0.34 |
| Ce–O | 0.12 |
| Ag–O | 0.07 |

Its maxima above 0.6 that lie over 0.45 Å from every nucleus mark bonding pairs, lone pairs, or the closed outer shell of an anion or a cation. One this close to a heavy atom can lie inside its core. In a void with almost no density the function is unreliable. Those over 0.5 Å beyond the nearest atom's covalent radius aren't listed. This is the highest beside each site.

| Nearest site | ELF | Fractional position | Distance (Å) | Next nearest | Its distance (Å) |
| --- | --- | --- | --- | --- | --- |
| Ce1 | 0.91 | 0.700 0.383 0.167 | 0.80 | O15 | 1.93 |
| Ce2 | 0.91 | 0.340 0.017 0.750 | 0.79 | O14 | 1.97 |
| O11 | 0.87 | 0.980 0.383 0.417 | 0.58 | Ce1 | 1.94 |
| O8 | 0.86 | 0.340 0.383 0.350 | 0.58 | Cr1 | 2.10 |
| O12 | 0.86 | 0.040 0.167 0.000 | 0.57 | Cr2 | 2.06 |
| O10 | 0.86 | 0.920 0.417 0.033 | 0.58 | Cr2 | 1.95 |
| O14 | 0.86 | 0.460 0.950 0.183 | 0.58 | Ce2 | 1.97 |
| O5 | 0.86 | 0.520 0.300 0.833 | 0.62 | Ag2 | 2.04 |
| O13 | 0.86 | 0.480 0.500 0.683 | 0.61 | Ag2 | 1.96 |
| O16 | 0.86 | 0.660 0.267 0.350 | 0.60 | Ce1 | 1.96 |
| O4 | 0.86 | 0.960 0.433 0.717 | 0.55 | Ce1 | 1.91 |
| O1 | 0.86 | 0.140 0.900 0.350 | 0.62 | Cr4 | 2.12 |
| O9 | 0.86 | 0.140 0.100 0.500 | 0.59 | Ce2 | 2.05 |
| O3 | 0.86 | 0.020 0.033 0.783 | 0.60 | Ag1 | 1.89 |
| O7 | 0.86 | 0.240 0.883 0.800 | 0.59 | Ce2 | 1.85 |
| O15 | 0.86 | 0.500 0.733 0.867 | 0.58 | Ce1 | 1.96 |
| O2 | 0.86 | 0.160 0.383 0.850 | 0.59 | Cr3 | 2.06 |
| O6 | 0.86 | 0.420 0.150 0.583 | 0.59 | Ce2 | 1.92 |
| Cr4 | 0.79 | 0.680 0.267 0.567 | 0.46 | O6 | 1.50 |
| Cr1 | 0.78 | 0.760 0.617 0.500 | 0.46 | O13 | 1.52 |
| Cr2 | 0.78 | 0.240 0.800 0.983 | 0.46 | O10 | 1.52 |
| Cr3 | 0.77 | 0.260 0.250 0.867 | 0.47 | O2 | 1.44 |
| Ag2 | 0.62 | 0.780 0.483 0.850 | 0.54 | O10 | 2.04 |
| Ag1 | 0.62 | 0.280 0.083 0.217 | 0.52 | O14 | 2.09 |

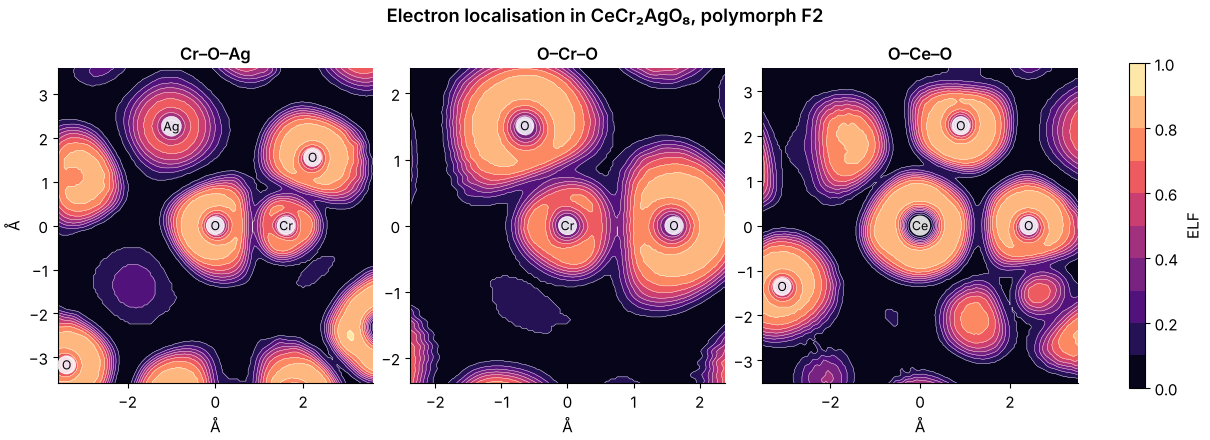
The electron localisation function of the valence electrons in planes through Cr–O–Ag, O–Cr–O and O–Ce–O. Atoms within 0.35 Å of a plane are labelled, and values inside their cores mean nothing. Any specks or ragged edges where the density is low are numerical noise.

VASP averages an electron's electrostatic energy in the smooth density over a small sphere round each nucleus. Between atoms of one element, a lower energy tends to bind the core electrons more tightly. It isn't a core level, which also feels exchange and correlation, and the true shape of the atom's own shells inside its sphere. So calculated core levels can split by more or less. These are VASP's values in eV, with the atoms in order of atomic number.

```
 average (electrostatic) potential at core
       1-120.3323       2-119.9545       3-120.1571       4-120.2161       5-120.3475
       6-120.2310       7-120.0401       8-120.3865       9-120.0763      10-120.2335
      11-120.4104      12-120.1930      13-120.3675      14-120.0281      15-120.0269
      16-120.2745      17-119.9545      18-120.3323      19-120.2161      20-120.1571
      21-120.2310      22-120.3475      23-120.3865      24-120.0401      25-120.2335
      26-120.0763      27-120.1930      28-120.4104      29-120.0281      30-120.3675
      31-120.2745      32-120.0269      33-101.9096      34-101.7439      35-101.7741
      36-101.9419      37-101.7439      38-101.9096      39-101.9419      40-101.7741
      41 -93.1852      42 -93.1807      43 -93.1852      44 -93.1807      45 -87.1265
      46 -87.0595      47 -87.1265      48 -87.0595
```

| Site | Energy at the core (eV) | Below the element's mean (eV) | Madelung potential of the Bader charges (V) | Of the nominal charges (V) |
| --- | --- | --- | --- | --- |
| Ce1 | -87.126 | +0.03 | -19.64 | -29.52 |
| Ce2 | -87.059 | -0.03 | -19.53 | -29.10 |
| Cr1 | -101.910 | +0.07 | -24.31 | -62.59 |
| Cr2 | -101.744 | -0.10 | -24.76 | -63.03 |
| Cr3 | -101.774 | -0.07 | -24.72 | -63.30 |
| Cr4 | -101.942 | +0.10 | -24.49 | -62.38 |
| Ag1 | -93.185 | 0.00 | -10.49 | -16.60 |
| Ag2 | -93.181 | 0.00 | -10.69 | -17.22 |
| O1 | -120.332 | +0.13 | +11.62 | +28.31 |
| O2 | -119.954 | -0.25 | +11.96 | +27.48 |
| O3 | -120.157 | -0.05 | +11.31 | +27.59 |
| O4 | -120.216 | +0.01 | +11.98 | +28.30 |
| O5 | -120.347 | +0.14 | +11.63 | +28.24 |
| O6 | -120.231 | +0.03 | +11.88 | +28.80 |
| O7 | -120.040 | -0.16 | +14.22 | +29.30 |
| O8 | -120.386 | +0.18 | +9.91 | +26.68 |
| O9 | -120.076 | -0.13 | +13.34 | +28.00 |
| O10 | -120.234 | +0.03 | +10.92 | +25.77 |
| O11 | -120.410 | +0.21 | +13.87 | +30.06 |
| O12 | -120.193 | -0.01 | +10.07 | +27.24 |
| O13 | -120.368 | +0.16 | +11.32 | +27.07 |
| O14 | -120.028 | -0.18 | +11.43 | +27.94 |
| O15 | -120.027 | -0.18 | +11.72 | +26.21 |
| O16 | -120.275 | +0.07 | +12.92 | +27.53 |

The Madelung potentials are Ewald sums over point charges at the other nuclei. A higher one binds electrons more tightly, but it leaves out the atom's own charge and the shapes of its neighbours, so it need not follow small shifts. Their energy, E = ½ Σ qV, is -10.28 eV per atom with the Bader charges and -54.30 with the nominal ones.

## Thermal expansion and heat capacity of polymorph F2

The phonons here are calculated in the learned interatomic potential that was used for the structure search.

A harmonic crystal doesn't expand. A real one does because its frequencies change with strain, so that straining it can lower the phonons' free energy at the cost of some elastic energy. Two routes are taken. The first expands to first order about the static structure, which gives every direction. The second finds the least of the free energy over several volumes, which also gives the bulk modulus against temperature, but it keeps the static shape of the cell at each volume. Neither includes the change of frequency that the phonons' own amplitudes bring.

Polymorph F2 is an ensemble of orderings. The values are for ordering F2-1 (P-1, 48 atoms) and ordering F2-3 (P1, 48 atoms), which stand for 88% and 11% of its weight at 300 K, each for itself and for any uncalculated orderings that are assigned to it. Its values are their averages with those weights, scaled to add up to one, at every temperature, and a spread is their weighted standard deviation. Each is a periodic ordering, so disorder within a crystal isn't included.

### Ordering F2-1

The ordering (P-1, 48 atoms) was taken from DFT and relaxed again in the learned potential, since phonons need a structure at rest in the forces that are used. Its volume went from 13.081 to 13.397 Å³ per atom, a change of 2.4%, and the furthest that an atom moved within the cell was 0.062 Å. The conventional cell is then a = 8.350, b = 9.761 and c = 9.810 Å, with α = 94.1°, β = 113.7° and γ = 113.8°.

The force constants come from moving each of the 48 atoms of the primitive cell by ±0.02 Å along three axes, in a supercell of 3264 atoms whose shortest repeat is 36.9 Å. On a mesh of 8×6×6 wave vectors, which avoids Γ, the frequencies reach 29.59 THz and average 11.07 THz. The lowest is 0.23 THz, so none is imaginary.

The mesh's modes are spread as follows, per atom of the crystal. Each mode is divided among the elements by their shares of its kinetic energy.

| Frequency (THz) | All | O | Cr | Ag | Ce |
| --- | --- | --- | --- | --- | --- |
| 0.00 to 0.99 | 0.0159 | 0.0043 | 0.0032 | 0.0039 | 0.0045 |
| 0.99 to 1.97 | 0.2219 | 0.0375 | 0.0203 | 0.1306 | 0.0336 |
| 1.97 to 2.96 | 0.2687 | 0.0813 | 0.0346 | 0.0965 | 0.0562 |
| 2.96 to 3.95 | 0.2494 | 0.1344 | 0.0500 | 0.0127 | 0.0523 |
| 3.95 to 4.93 | 0.2405 | 0.1499 | 0.0495 | 0.0032 | 0.0378 |
| 4.93 to 5.92 | 0.2585 | 0.1711 | 0.0492 | 0.0014 | 0.0368 |
| 5.92 to 6.91 | 0.1943 | 0.1420 | 0.0292 | 0.0010 | 0.0221 |
| 6.91 to 7.89 | 0.0508 | 0.0423 | 0.0043 | 0.0002 | 0.0039 |
| 8.88 to 9.87 | 0.0706 | 0.0660 | 0.0044 | 0.0000 | 0.0002 |
| 9.87 to 10.85 | 0.2419 | 0.2195 | 0.0216 | 0.0001 | 0.0008 |
| 10.85 to 11.84 | 0.2499 | 0.2214 | 0.0277 | 0.0001 | 0.0007 |
| 11.84 to 12.83 | 0.1159 | 0.0991 | 0.0164 | 0.0000 | 0.0003 |
| 12.83 to 13.81 | 0.1406 | 0.1172 | 0.0230 | 0.0000 | 0.0004 |
| 13.81 to 14.80 | 0.0145 | 0.0121 | 0.0024 | 0.0000 | 0.0000 |
| 22.69 to 23.68 | 0.0140 | 0.0103 | 0.0038 | 0.0000 | 0.0000 |
| 23.68 to 24.66 | 0.0485 | 0.0359 | 0.0126 | 0.0000 | 0.0000 |
| 24.66 to 25.65 | 0.0998 | 0.0784 | 0.0213 | 0.0000 | 0.0001 |
| 25.65 to 26.64 | 0.1739 | 0.1421 | 0.0317 | 0.0000 | 0.0001 |
| 26.64 to 27.62 | 0.1613 | 0.1188 | 0.0424 | 0.0000 | 0.0001 |
| 27.62 to 28.61 | 0.1036 | 0.0715 | 0.0320 | 0.0000 | 0.0001 |
| 28.61 to 29.60 | 0.0655 | 0.0449 | 0.0206 | 0.0000 | 0.0000 |

#### Heat capacity and entropy

With x = hν/kT, a mode adds k·x²eˣ/(eˣ − 1)² to the heat capacity, k[x/(eˣ − 1) − ln(1 − e⁻ˣ)] to the entropy, and hν/2 + kT ln(1 − e⁻ˣ) to the free energy. These are averaged over the mesh, and given per atom. The mean square frequency is 203.93 THz², which corresponds to a Debye temperature of (h/k)·√(5⟨ν²⟩/3) = 885 K.

| T (K) | Free energy (meV) | Energy (meV) | Entropy (k) | Cv (k) | Cv (J/(g K)) |
| --- | --- | --- | --- | --- | --- |
| 0 | 68.68 | 68.68 | 0.0000 | 0.0000 | 0.0000 |
| 30 | 68.60 | 68.91 | 0.1198 | 0.2785 | 0.0579 |
| 40 | 68.45 | 69.22 | 0.2227 | 0.4442 | 0.0923 |
| 50 | 68.21 | 69.67 | 0.3390 | 0.6022 | 0.1252 |
| 75 | 67.15 | 71.35 | 0.6498 | 0.9402 | 0.1955 |
| 100 | 65.41 | 73.67 | 0.9586 | 1.2105 | 0.2516 |
| 125 | 63.03 | 76.53 | 1.2532 | 1.4304 | 0.2973 |
| 150 | 60.03 | 79.81 | 1.5304 | 1.6101 | 0.3347 |
| 200 | 52.32 | 87.37 | 2.0336 | 1.8861 | 0.3921 |
| 250 | 42.59 | 95.96 | 2.4776 | 2.0928 | 0.4350 |
| 300 | 31.04 | 105.34 | 2.8741 | 2.2547 | 0.4687 |
| 350 | 17.88 | 115.34 | 3.2317 | 2.3828 | 0.4953 |
| 400 | 3.24 | 125.84 | 3.5567 | 2.4845 | 0.5165 |
| 450 | −12.73 | 136.72 | 3.8542 | 2.5655 | 0.5333 |
| 500 | −29.94 | 147.92 | 4.1280 | 2.6304 | 0.5468 |
| 600 | −67.67 | 171.03 | 4.6166 | 2.7254 | 0.5665 |
| 700 | −109.32 | 194.81 | 5.0418 | 2.7894 | 0.5798 |
| 800 | −154.42 | 219.05 | 5.4174 | 2.8340 | 0.5891 |
| 900 | −202.58 | 243.61 | 5.7531 | 2.8662 | 0.5958 |
| 1000 | −253.48 | 268.42 | 6.0564 | 2.8900 | 0.6008 |

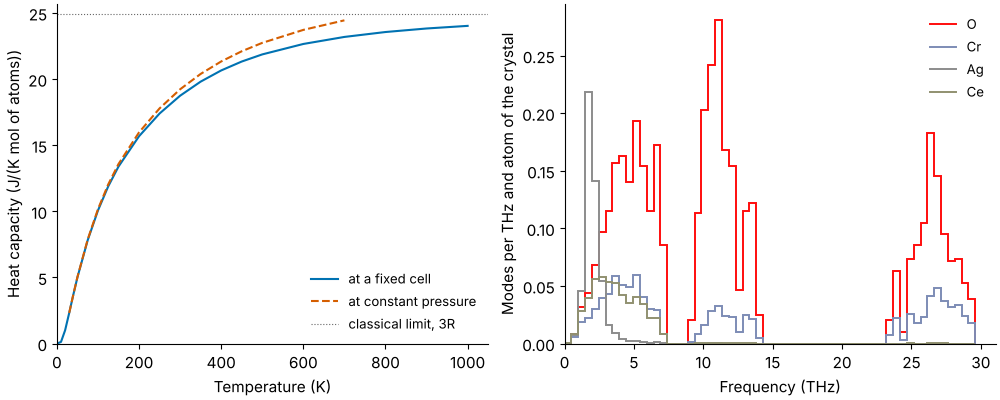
The lattice's heat capacity in ordering F2-1 (left), and the density of the phonons from which it comes, divided among the elements by their shares of each mode's kinetic energy (right). The curve at constant pressure ends before the strain from warming passes 1.7% in the mean or 3% in one direction.

#### Stiffness

The cell was strained by ±0.6% in each of the six Voigt directions, with shears as engineering strains, and its atoms were relaxed each time. x, y and z are the Cartesian axes in which the conventional cell's unit vectors are a = (1.000, 0.000, 0.000), b = (−0.403, 0.915, 0.000), c = (−0.402, −0.256, 0.879). Stresses are in GPa, and positive in tension.

| Strain | xx | yy | zz | yz | xz | xy | Energy (meV/atom) | Largest shift (Å) |
| --- | --- | --- | --- | --- | --- | --- | --- | --- |
| +xx | 0.487 | 0.358 | 0.293 | −0.035 | −0.006 | 0.021 | 0.124 | 0.018 |
| −xx | −0.519 | −0.372 | −0.319 | 0.031 | 0.004 | −0.021 | 0.128 | 0.017 |
| +yy | 0.359 | 0.587 | 0.270 | −0.028 | 0.003 | −0.037 | 0.149 | 0.015 |
| −yy | −0.372 | −0.615 | −0.285 | 0.043 | 0.000 | 0.038 | 0.154 | 0.014 |
| +zz | 0.298 | 0.269 | 0.442 | 0.026 | 0.012 | 0.001 | 0.111 | 0.027 |
| −zz | −0.312 | −0.286 | −0.468 | −0.027 | −0.001 | 0.002 | 0.116 | 0.023 |
| +yz | −0.035 | −0.039 | 0.019 | 0.163 | −0.029 | −0.010 | 0.041 | 0.018 |
| −yz | 0.032 | 0.031 | −0.033 | −0.159 | 0.034 | 0.011 | 0.040 | 0.019 |
| +xz | −0.009 | −0.002 | −0.004 | −0.032 | 0.174 | 0.004 | 0.043 | 0.012 |
| −xz | 0.005 | −0.005 | −0.013 | 0.031 | −0.164 | −0.002 | 0.042 | 0.014 |
| +xy | 0.019 | −0.041 | −0.003 | −0.009 | 0.004 | 0.178 | 0.045 | 0.016 |
| −xy | −0.024 | 0.033 | −0.003 | 0.011 | −0.001 | −0.179 | 0.046 | 0.015 |

Each column of the stiffness is the difference between two such stresses over 0.012. So C₁₁ = (0.487 − (−0.519))/0.012 = 83.8 GPa. Making the matrix symmetric and giving it the relaxed structure's symmetry changes no entry by more than 0.2 GPa.

| C (GPa) | xx | yy | zz | yz | xz | xy |
| --- | --- | --- | --- | --- | --- | --- |
| xx | 83.8 | 60.9 | 50.9 | −5.5 | −1.0 | 3.6 |
| yy | 60.9 | 100.2 | 46.2 | −5.9 | 0.2 | −6.2 |
| zz | 50.9 | 46.2 | 75.8 | 4.4 | 1.0 | −0.1 |
| yz | −5.5 | −5.9 | 4.4 | 26.8 | −5.2 | −1.7 |
| xz | −1.0 | 0.2 | 1.0 | −5.2 | 28.2 | 0.4 |
| xy | 3.6 | −6.2 | −0.1 | −1.7 | 0.4 | 29.8 |

Its least eigenvalue is 18.2 GPa, so it resists every strain. Its inverse is the compliance S, and one over the sum of S's upper left nine entries is the static bulk modulus under even pressure, 62.3 GPa.

#### Grüneisen parameters

The force constants were calculated again in each of the twelve strained cells. A mode with eigenvector e and angular frequency ω then has γᵢ = −⟨e|∂D/∂εᵢ|e⟩/(2ω²) = −∂ln ω/∂εᵢ, where D is the dynamical matrix, and its volume parameter is the mean of γ along x, y and z. The optical modes at Γ are these. Modes within 0.005 THz share their mean. No separate long-range electric term is added to the phonons, so the splitting of longitudinal from transverse optical modes is missing at Γ and rough near it.

| Mode | THz | Mostly | γ xx | γ yy | γ zz | γ volume |
| --- | --- | --- | --- | --- | --- | --- |
| 4 | 1.32 | Ag 41% | 3.55 | 3.58 | 4.61 | 3.91 |
| 5 | 1.63 | Ag 70% | 4.79 | 4.61 | 9.52 | 6.31 |
| 6 | 1.66 | Ag 80% | 4.05 | 1.41 | 7.08 | 4.18 |
| 7 | 1.75 | Ag 82% | 3.66 | 2.77 | 5.68 | 4.04 |
| 8 | 1.77 | Ag 70% | 3.62 | 1.11 | 4.27 | 3.00 |
| 9 | 1.83 | Ag 86% | 4.31 | 6.35 | 5.91 | 5.52 |
| 10 | 1.90 | Ag 66% | 2.09 | 1.59 | 2.43 | 2.03 |
| 11 | 1.94 | Ag 89% | 3.69 | 6.27 | 6.32 | 5.43 |
| 12 | 1.97 | Ag 73% | 3.80 | 2.52 | 3.03 | 3.12 |
| 13 | 2.03 | Ag 75% | 2.28 | 2.52 | 3.21 | 2.67 |
| 14 | 2.21 | O 44% | 1.73 | 1.52 | 3.26 | 2.17 |
| 15 | 2.33 | Ag 61% | 4.56 | 2.87 | 3.16 | 3.53 |
| 16 | 2.34 | O 60% | 1.06 | 3.25 | 4.98 | 3.10 |
| 17 | 2.39 | Ce 33% | 2.09 | 1.77 | 3.10 | 2.32 |
| 18 | 2.45 | Ag 49% | 3.58 | 1.76 | 3.77 | 3.03 |
| 19 | 2.46 | Ce 45% | 1.94 | 1.13 | 2.10 | 1.73 |
| 20 | 2.50 | Ag 72% | 2.96 | 4.32 | 3.55 | 3.61 |
| 21 | 2.71 | O 58% | 1.50 | 2.07 | 4.46 | 2.68 |
| 22 | 2.74 | Ce 45% | 2.30 | 1.29 | 3.36 | 2.32 |
| 23 | 2.88 | Ce 33% | 2.05 | 2.67 | 4.61 | 3.11 |
| 24 | 2.96 | O 38% | 2.05 | 2.36 | 2.75 | 2.39 |
| 25 | 3.06 | O 46% | 1.37 | 1.86 | 1.23 | 1.49 |
| 26 | 3.08 | O 65% | 1.98 | 0.84 | 3.80 | 2.21 |
| 27 | 3.19 | O 50% | 2.89 | 3.53 | 3.63 | 3.35 |
| 28 | 3.21 | O 49% | 1.64 | 2.37 | 2.28 | 2.10 |
| 29 | 3.27 | O 48% | 1.30 | 0.98 | 3.33 | 1.87 |
| 30 | 3.38 | O 65% | 0.22 | 1.27 | 0.32 | 0.60 |
| 31 | 3.53 | O 48% | 1.65 | 2.18 | 1.95 | 1.92 |
| 32 | 3.55 | O 44% | 0.63 | 0.69 | 1.67 | 1.00 |
| 33 | 3.56 | O 51% | 1.47 | 1.34 | 1.74 | 1.52 |
| 34 | 3.64 | O 68% | 1.30 | 1.45 | 2.94 | 1.90 |
| 35 | 3.70 | O 53% | 0.77 | 1.28 | 0.58 | 0.88 |
| 36 | 3.89 | O 67% | 1.01 | 1.28 | 1.95 | 1.42 |
| 37 | 3.99 | O 61% | 1.63 | 1.21 | 1.58 | 1.47 |
| 38 | 4.04 | O 75% | 1.80 | 1.85 | 2.02 | 1.89 |
| 39 | 4.04 | O 56% | 1.80 | 1.85 | 2.02 | 1.89 |
| 40 | 4.19 | O 76% | 1.45 | 1.09 | 1.52 | 1.35 |
| 41 | 4.21 | O 67% | 1.42 | 1.67 | 1.58 | 1.56 |
| 42 | 4.28 | O 50% | 1.94 | 2.28 | 1.48 | 1.90 |
| 43 | 4.29 | O 61% | 2.24 | 1.48 | 1.28 | 1.67 |
| 44 | 4.34 | O 62% | 1.28 | 1.91 | 0.98 | 1.39 |
| 45 | 4.44 | O 66% | 0.97 | 1.47 | 2.15 | 1.53 |
| 46 | 4.64 | O 58% | 0.76 | 1.42 | 0.99 | 1.06 |
| 47 | 4.95 | O 68% | 1.70 | 1.48 | 1.72 | 1.63 |
| 48 | 5.03 | O 53% | 1.84 | 1.98 | 1.47 | 1.76 |
| 49 | 5.03 | O 65% | 1.84 | 1.98 | 1.47 | 1.76 |
| 50 | 5.11 | O 56% | 1.98 | 1.71 | 2.00 | 1.90 |
| 51 | 5.13 | O 54% | 1.29 | 1.96 | 1.36 | 1.54 |
| 52 | 5.15 | O 66% | 2.26 | 1.42 | 1.80 | 1.82 |
| 53 | 5.16 | O 89% | 1.41 | 1.30 | 0.96 | 1.22 |
| 54 | 5.25 | O 62% | 1.10 | 1.53 | 1.43 | 1.36 |
| 55 | 5.41 | O 75% | 1.46 | 1.11 | 1.27 | 1.28 |
| 56 | 5.42 | O 64% | 2.14 | 1.40 | 1.85 | 1.80 |
| 57 | 5.53 | O 66% | 0.57 | 1.08 | 1.01 | 0.88 |
| 58 | 5.60 | O 56% | 1.53 | 2.02 | 1.41 | 1.65 |
| 59 | 5.68 | O 69% | 1.09 | 0.97 | 1.11 | 1.06 |
| 60 | 5.79 | O 67% | 1.93 | 1.04 | 1.72 | 1.56 |
| 61 | 5.99 | O 70% | 1.87 | 1.44 | 1.53 | 1.62 |
| 62 | 6.06 | O 70% | 2.01 | 1.29 | 1.54 | 1.62 |
| 63 | 6.09 | O 68% | 1.43 | 1.18 | 1.00 | 1.20 |
| 64 | 6.34 | O 67% | 1.39 | 1.78 | 0.84 | 1.34 |
| 65 | 6.52 | O 64% | 2.33 | 2.00 | 1.22 | 1.85 |
| 66 | 6.56 | O 75% | 2.19 | 1.83 | 0.76 | 1.59 |
| 67 | 6.63 | O 79% | 1.72 | 2.25 | 0.86 | 1.61 |
| 68 | 6.66 | O 73% | 1.73 | 1.82 | 1.49 | 1.68 |
| 69 | 6.85 | O 83% | 1.88 | 1.48 | 1.25 | 1.53 |
| 70 | 6.90 | O 86% | 1.61 | 1.49 | 1.14 | 1.41 |
| 71 | 7.00 | O 85% | 1.40 | 1.32 | 1.27 | 1.33 |
| 72 | 7.23 | O 91% | 1.71 | 1.23 | 1.36 | 1.43 |
| 73 | 9.43 | O 95% | 0.04 | −0.29 | 0.11 | −0.05 |
| 74 | 9.62 | O 91% | −0.10 | −0.25 | −0.22 | −0.19 |
| 75 | 9.80 | O 91% | −0.04 | 0.14 | −0.12 | 0.00 |
| 76 | 9.87 | O 96% | 0.03 | 0.28 | 0.24 | 0.18 |
| 77 | 9.95 | O 88% | −0.20 | −0.12 | 0.04 | −0.09 |
| 78 | 10.13 | O 94% | 0.04 | 0.24 | 0.19 | 0.16 |
| 79 | 10.20 | O 94% | 0.02 | 0.09 | 0.13 | 0.08 |
| 80 | 10.23 | O 91% | −0.02 | 0.16 | 0.13 | 0.09 |
| 81 | 10.26 | O 91% | −0.02 | −0.04 | −0.02 | −0.03 |
| 82 | 10.43 | O 92% | 0.03 | −0.02 | 0.14 | 0.05 |
| 83 | 10.43 | O 88% | 0.03 | −0.02 | 0.14 | 0.05 |
| 84 | 10.51 | O 93% | 0.09 | 0.24 | 0.16 | 0.16 |
| 85 | 10.69 | O 88% | 0.51 | 0.20 | 0.13 | 0.28 |
| 86 | 10.79 | O 90% | 0.20 | 0.39 | 0.18 | 0.26 |
| 87 | 10.81 | O 91% | 0.23 | 0.33 | 0.21 | 0.26 |
| 88 | 10.88 | O 87% | 0.38 | 0.30 | 0.19 | 0.29 |
| 89 | 10.96 | O 90% | 0.03 | 0.18 | 0.60 | 0.27 |
| 90 | 11.02 | O 95% | 0.51 | 0.56 | 0.53 | 0.53 |
| 91 | 11.09 | O 85% | 0.29 | −0.06 | 0.12 | 0.12 |
| 92 | 11.15 | O 89% | 0.39 | 0.26 | 0.41 | 0.35 |
| 93 | 11.27 | O 91% | 0.41 | 0.28 | 0.51 | 0.40 |
| 94 | 11.31 | O 88% | 0.42 | 0.19 | 0.33 | 0.31 |
| 95 | 11.40 | O 90% | 0.40 | 0.26 | 0.30 | 0.32 |
| 96 | 11.47 | O 84% | 0.27 | 0.13 | 0.44 | 0.28 |
| 97 | 11.68 | O 86% | 0.44 | 0.35 | 0.46 | 0.42 |
| 98 | 11.71 | O 87% | 0.49 | 0.36 | 0.59 | 0.48 |
| 99 | 11.73 | O 89% | 0.33 | 0.34 | 0.49 | 0.39 |
| 100 | 11.89 | O 83% | 0.33 | 0.34 | 0.40 | 0.36 |
| 101 | 12.03 | O 87% | 0.45 | 0.23 | 0.58 | 0.42 |
| 102 | 12.07 | O 87% | 0.45 | 0.27 | 0.45 | 0.39 |
| 103 | 12.20 | O 86% | 0.60 | 0.79 | 0.40 | 0.59 |
| 104 | 12.27 | O 85% | 0.59 | 0.74 | 0.24 | 0.52 |
| 105 | 12.87 | O 79% | 0.24 | 0.42 | 0.33 | 0.33 |
| 106 | 12.98 | O 80% | 0.18 | 0.37 | 0.30 | 0.28 |
| 107 | 13.15 | O 80% | 0.33 | 0.26 | 0.23 | 0.27 |
| 108 | 13.22 | O 86% | 0.36 | 0.18 | 0.42 | 0.32 |
| 109 | 13.38 | O 84% | 0.32 | 0.57 | 0.15 | 0.35 |
| 110 | 13.64 | O 85% | 0.13 | 0.23 | 0.26 | 0.21 |
| 111 | 13.70 | O 85% | 0.29 | 0.19 | 0.01 | 0.16 |
| 112 | 13.78 | O 84% | 0.33 | 0.22 | 0.08 | 0.21 |
| 113 | 23.66 | O 74% | 0.41 | −0.20 | 0.52 | 0.24 |
| 114 | 23.75 | O 73% | 0.30 | 0.13 | 0.28 | 0.24 |
| 115 | 23.88 | O 72% | 0.22 | 0.36 | 0.23 | 0.27 |
| 116 | 24.83 | O 76% | 0.21 | 0.08 | 0.59 | 0.29 |
| 117 | 24.91 | O 73% | 0.20 | 0.03 | 0.73 | 0.32 |
| 118 | 25.16 | O 79% | 0.21 | 0.73 | −0.08 | 0.29 |
| 119 | 25.21 | O 78% | 0.28 | 0.38 | 0.20 | 0.29 |
| 120 | 25.67 | O 89% | 0.11 | 0.19 | 0.24 | 0.18 |
| 121 | 25.68 | O 87% | 0.13 | 0.25 | 0.29 | 0.22 |
| 122 | 25.86 | O 71% | 0.13 | 0.34 | −0.08 | 0.13 |
| 123 | 26.03 | O 74% | 0.14 | 0.38 | 0.08 | 0.20 |
| 124 | 26.16 | O 86% | 0.02 | 0.38 | 0.28 | 0.23 |
| 125 | 26.26 | O 79% | 0.13 | 0.38 | 0.22 | 0.25 |
| 126 | 26.32 | O 81% | −0.08 | 0.42 | 0.19 | 0.18 |
| 127 | 26.42 | O 87% | 0.20 | 0.26 | 0.15 | 0.20 |
| 128 | 26.56 | O 87% | 0.08 | 0.35 | 0.20 | 0.21 |
| 129 | 26.66 | O 79% | 0.06 | 0.37 | 0.14 | 0.19 |
| 130 | 26.66 | O 73% | 0.06 | 0.37 | 0.14 | 0.19 |
| 131 | 26.86 | O 79% | 0.13 | 0.10 | 0.25 | 0.16 |
| 132 | 26.92 | O 70% | 0.29 | 0.29 | 0.01 | 0.20 |
| 133 | 27.08 | O 74% | 0.25 | 0.24 | 0.15 | 0.21 |
| 134 | 27.14 | O 76% | 0.18 | 0.14 | 0.18 | 0.17 |
| 135 | 27.40 | O 70% | 0.19 | 0.24 | 0.16 | 0.20 |
| 136 | 27.42 | O 71% | 0.01 | 0.34 | 0.33 | 0.23 |
| 137 | 27.65 | O 69% | 0.15 | 0.29 | 0.24 | 0.23 |
| 138 | 27.78 | O 70% | 0.34 | 0.22 | 0.12 | 0.23 |
| 139 | 28.20 | O 68% | 0.28 | 0.15 | 0.21 | 0.21 |
| 140 | 28.30 | O 69% | 0.35 | 0.14 | 0.26 | 0.25 |
| 141 | 28.69 | O 69% | 0.17 | 0.23 | 0.11 | 0.17 |
| 142 | 28.70 | O 69% | 0.37 | 0.23 | −0.07 | 0.18 |
| 143 | 28.90 | O 68% | 0.24 | 0.10 | 0.19 | 0.18 |
| 144 | 29.33 | O 68% | 0.20 | 0.17 | 0.11 | 0.16 |

Over the whole mesh, with the branches numbered by frequency at each wave vector:

| Branch | Range (THz) | Mean γ | Its standard deviation | Heat capacity at 300 K (k) | Mostly |
| --- | --- | --- | --- | --- | --- |
| 1 | 0.23 to 1.21 | 2.31 | 1.94 | 0.998 | Ag 28% |
| 2 | 0.28 to 1.37 | 2.30 | 1.15 | 0.997 | Ag 29% |
| 3 | 0.58 to 1.47 | 2.76 | 1.20 | 0.996 | Ag 38% |
| 4 | 1.29 to 1.58 | 2.89 | 1.23 | 0.995 | Ag 47% |
| 5 | 1.42 to 1.68 | 3.98 | 1.12 | 0.995 | Ag 62% |
| 6 | 1.51 to 1.76 | 3.96 | 1.02 | 0.994 | Ag 66% |
| 7 | 1.59 to 1.79 | 3.68 | 0.84 | 0.994 | Ag 67% |
| 8 | 1.66 to 1.84 | 3.66 | 0.80 | 0.993 | Ag 67% |
| 9 | 1.74 to 1.89 | 3.57 | 0.71 | 0.993 | Ag 69% |
| 10 | 1.79 to 1.93 | 3.85 | 0.98 | 0.993 | Ag 71% |
| 11 | 1.86 to 2.01 | 3.71 | 0.97 | 0.992 | Ag 73% |
| 12 | 1.91 to 2.09 | 3.28 | 0.70 | 0.992 | Ag 64% |
| 13 | 1.94 to 2.14 | 3.23 | 0.49 | 0.991 | Ag 63% |
| 14 | 2.03 to 2.22 | 3.07 | 0.46 | 0.991 | Ag 56% |
| 15 | 2.09 to 2.31 | 3.01 | 0.47 | 0.990 | Ag 47% |
| 16 | 2.14 to 2.36 | 2.76 | 0.40 | 0.989 | Ag 39% |
| 17 | 2.22 to 2.44 | 2.86 | 0.46 | 0.989 | Ag 39% |
| 18 | 2.30 to 2.50 | 2.89 | 0.44 | 0.988 | Ag 39% |
| 19 | 2.36 to 2.59 | 2.82 | 0.42 | 0.987 | Ag 38% |
| 20 | 2.43 to 2.65 | 2.65 | 0.43 | 0.986 | Ag 33% |
| 21 | 2.52 to 2.77 | 2.54 | 0.51 | 0.985 | O 37% |
| 22 | 2.62 to 2.87 | 2.44 | 0.45 | 0.984 | O 40% |
| 23 | 2.71 to 2.90 | 2.39 | 0.51 | 0.983 | O 43% |
| 24 | 2.80 to 2.99 | 2.21 | 0.52 | 0.982 | O 46% |
| 25 | 2.89 to 3.14 | 2.16 | 0.42 | 0.981 | O 48% |
| 26 | 2.99 to 3.17 | 2.05 | 0.44 | 0.980 | O 50% |
| 27 | 3.06 to 3.29 | 2.09 | 0.46 | 0.979 | O 50% |
| 28 | 3.13 to 3.41 | 1.88 | 0.41 | 0.978 | O 51% |
| 29 | 3.22 to 3.49 | 1.69 | 0.39 | 0.976 | O 51% |
| 30 | 3.31 to 3.54 | 1.63 | 0.39 | 0.975 | O 52% |
| 31 | 3.38 to 3.61 | 1.57 | 0.42 | 0.974 | O 54% |
| 32 | 3.48 to 3.67 | 1.54 | 0.43 | 0.973 | O 54% |
| 33 | 3.60 to 3.72 | 1.54 | 0.37 | 0.972 | O 58% |
| 34 | 3.65 to 3.84 | 1.77 | 0.33 | 0.971 | O 56% |
| 35 | 3.68 to 3.91 | 1.66 | 0.43 | 0.970 | O 58% |
| 36 | 3.81 to 3.97 | 1.66 | 0.37 | 0.968 | O 59% |
| 37 | 3.88 to 4.07 | 1.61 | 0.34 | 0.967 | O 61% |
| 38 | 3.93 to 4.15 | 1.74 | 0.32 | 0.966 | O 64% |
| 39 | 4.02 to 4.27 | 1.57 | 0.30 | 0.965 | O 64% |
| 40 | 4.12 to 4.37 | 1.57 | 0.28 | 0.963 | O 63% |
| 41 | 4.21 to 4.42 | 1.54 | 0.29 | 0.962 | O 63% |
| 42 | 4.25 to 4.49 | 1.54 | 0.31 | 0.960 | O 61% |
| 43 | 4.33 to 4.56 | 1.59 | 0.27 | 0.959 | O 58% |
| 44 | 4.37 to 4.65 | 1.61 | 0.24 | 0.957 | O 60% |
| 45 | 4.44 to 4.74 | 1.69 | 0.27 | 0.956 | O 61% |
| 46 | 4.51 to 4.78 | 1.57 | 0.28 | 0.954 | O 61% |
| 47 | 4.71 to 4.94 | 1.66 | 0.27 | 0.952 | O 65% |
| 48 | 4.82 to 5.04 | 1.62 | 0.23 | 0.950 | O 67% |
| 49 | 4.88 to 5.09 | 1.59 | 0.21 | 0.949 | O 65% |
| 50 | 4.98 to 5.15 | 1.60 | 0.19 | 0.947 | O 66% |
| 51 | 5.04 to 5.21 | 1.54 | 0.19 | 0.946 | O 64% |
| 52 | 5.13 to 5.27 | 1.56 | 0.18 | 0.944 | O 64% |
| 53 | 5.18 to 5.36 | 1.46 | 0.17 | 0.943 | O 66% |
| 54 | 5.24 to 5.42 | 1.47 | 0.15 | 0.942 | O 67% |
| 55 | 5.31 to 5.49 | 1.37 | 0.17 | 0.940 | O 67% |
| 56 | 5.41 to 5.59 | 1.33 | 0.17 | 0.938 | O 65% |
| 57 | 5.46 to 5.66 | 1.28 | 0.15 | 0.937 | O 66% |
| 58 | 5.55 to 5.77 | 1.39 | 0.14 | 0.934 | O 68% |
| 59 | 5.66 to 5.88 | 1.40 | 0.17 | 0.932 | O 70% |
| 60 | 5.77 to 5.95 | 1.35 | 0.15 | 0.930 | O 67% |
| 61 | 5.84 to 6.02 | 1.53 | 0.18 | 0.928 | O 68% |
| 62 | 5.94 to 6.11 | 1.44 | 0.18 | 0.926 | O 68% |
| 63 | 6.02 to 6.30 | 1.46 | 0.16 | 0.924 | O 63% |
| 64 | 6.14 to 6.44 | 1.54 | 0.10 | 0.919 | O 74% |
| 65 | 6.33 to 6.55 | 1.50 | 0.13 | 0.916 | O 73% |
| 66 | 6.46 to 6.62 | 1.50 | 0.11 | 0.913 | O 76% |
| 67 | 6.54 to 6.68 | 1.46 | 0.11 | 0.912 | O 76% |
| 68 | 6.63 to 6.79 | 1.50 | 0.12 | 0.910 | O 76% |
| 69 | 6.72 to 6.87 | 1.48 | 0.13 | 0.907 | O 78% |
| 70 | 6.80 to 6.99 | 1.39 | 0.12 | 0.904 | O 79% |
| 71 | 6.90 to 7.13 | 1.29 | 0.10 | 0.902 | O 83% |
| 72 | 7.05 to 7.23 | 1.32 | 0.12 | 0.898 | O 86% |
| 73 | 9.31 to 9.43 | −0.11 | 0.03 | 0.832 | O 95% |
| 74 | 9.55 to 9.68 | −0.12 | 0.05 | 0.824 | O 93% |
| 75 | 9.72 to 9.85 | 0.03 | 0.04 | 0.819 | O 93% |
| 76 | 9.81 to 9.95 | 0.09 | 0.05 | 0.816 | O 94% |
| 77 | 9.90 to 10.14 | 0.00 | 0.03 | 0.811 | O 91% |
| 78 | 10.09 to 10.20 | 0.10 | 0.04 | 0.807 | O 93% |
| 79 | 10.15 to 10.31 | 0.12 | 0.04 | 0.804 | O 93% |
| 80 | 10.21 to 10.35 | 0.07 | 0.05 | 0.802 | O 92% |
| 81 | 10.27 to 10.41 | 0.10 | 0.05 | 0.800 | O 92% |
| 82 | 10.37 to 10.49 | 0.09 | 0.04 | 0.797 | O 91% |
| 83 | 10.43 to 10.55 | 0.13 | 0.05 | 0.795 | O 90% |
| 84 | 10.50 to 10.65 | 0.18 | 0.06 | 0.792 | O 91% |
| 85 | 10.59 to 10.75 | 0.15 | 0.05 | 0.789 | O 87% |
| 86 | 10.65 to 10.81 | 0.19 | 0.06 | 0.787 | O 88% |
| 87 | 10.74 to 10.88 | 0.21 | 0.06 | 0.784 | O 88% |
| 88 | 10.79 to 10.94 | 0.24 | 0.07 | 0.782 | O 88% |
| 89 | 10.90 to 11.01 | 0.30 | 0.06 | 0.779 | O 90% |
| 90 | 10.93 to 11.07 | 0.32 | 0.07 | 0.777 | O 90% |
| 91 | 11.01 to 11.14 | 0.33 | 0.06 | 0.775 | O 90% |
| 92 | 11.08 to 11.24 | 0.32 | 0.06 | 0.772 | O 89% |
| 93 | 11.18 to 11.29 | 0.38 | 0.05 | 0.769 | O 89% |
| 94 | 11.24 to 11.33 | 0.37 | 0.05 | 0.767 | O 89% |
| 95 | 11.28 to 11.40 | 0.38 | 0.06 | 0.765 | O 90% |
| 96 | 11.32 to 11.49 | 0.37 | 0.07 | 0.763 | O 88% |
| 97 | 11.50 to 11.66 | 0.43 | 0.06 | 0.758 | O 87% |
| 98 | 11.55 to 11.72 | 0.44 | 0.10 | 0.755 | O 86% |
| 99 | 11.70 to 11.92 | 0.33 | 0.06 | 0.749 | O 87% |
| 100 | 11.78 to 11.94 | 0.33 | 0.04 | 0.747 | O 87% |
| 101 | 11.98 to 12.07 | 0.45 | 0.03 | 0.741 | O 87% |
| 102 | 12.02 to 12.16 | 0.47 | 0.03 | 0.739 | O 87% |
| 103 | 12.14 to 12.30 | 0.54 | 0.03 | 0.734 | O 86% |
| 104 | 12.27 to 12.46 | 0.55 | 0.01 | 0.729 | O 84% |
| 105 | 12.77 to 12.88 | 0.33 | 0.01 | 0.712 | O 80% |
| 106 | 12.94 to 13.13 | 0.29 | 0.01 | 0.705 | O 81% |
| 107 | 13.12 to 13.22 | 0.30 | 0.02 | 0.700 | O 83% |
| 108 | 13.22 to 13.33 | 0.33 | 0.01 | 0.696 | O 83% |
| 109 | 13.35 to 13.44 | 0.31 | 0.02 | 0.691 | O 84% |
| 110 | 13.45 to 13.65 | 0.23 | 0.02 | 0.686 | O 86% |
| 111 | 13.68 to 13.80 | 0.20 | 0.02 | 0.679 | O 85% |
| 112 | 13.76 to 13.97 | 0.18 | 0.01 | 0.675 | O 83% |
| 113 | 23.52 to 23.79 | 0.24 | 0.01 | 0.341 | O 73% |
| 114 | 23.77 to 24.17 | 0.25 | 0.01 | 0.334 | O 74% |
| 115 | 23.91 to 24.29 | 0.23 | 0.02 | 0.328 | O 75% |
| 116 | 24.67 to 24.93 | 0.31 | 0.01 | 0.309 | O 74% |
| 117 | 24.87 to 25.04 | 0.31 | 0.01 | 0.306 | O 74% |
| 118 | 25.01 to 25.36 | 0.29 | 0.02 | 0.299 | O 78% |
| 119 | 25.24 to 25.55 | 0.26 | 0.01 | 0.294 | O 83% |
| 120 | 25.59 to 25.67 | 0.23 | 0.03 | 0.288 | O 86% |
| 121 | 25.66 to 25.76 | 0.22 | 0.04 | 0.286 | O 87% |
| 122 | 25.81 to 25.93 | 0.12 | 0.02 | 0.282 | O 76% |
| 123 | 26.03 to 26.17 | 0.21 | 0.02 | 0.276 | O 82% |
| 124 | 26.16 to 26.32 | 0.23 | 0.02 | 0.273 | O 84% |
| 125 | 26.25 to 26.43 | 0.20 | 0.03 | 0.271 | O 81% |
| 126 | 26.30 to 26.48 | 0.21 | 0.02 | 0.269 | O 82% |
| 127 | 26.41 to 26.58 | 0.17 | 0.02 | 0.267 | O 81% |
| 128 | 26.53 to 26.67 | 0.19 | 0.03 | 0.265 | O 80% |
| 129 | 26.59 to 26.79 | 0.21 | 0.02 | 0.263 | O 76% |
| 130 | 26.65 to 26.87 | 0.21 | 0.02 | 0.261 | O 75% |
| 131 | 26.80 to 27.04 | 0.19 | 0.02 | 0.257 | O 75% |
| 132 | 26.91 to 27.14 | 0.20 | 0.02 | 0.254 | O 74% |
| 133 | 27.01 to 27.20 | 0.19 | 0.02 | 0.253 | O 74% |
| 134 | 27.05 to 27.32 | 0.20 | 0.02 | 0.250 | O 72% |
| 135 | 27.21 to 27.46 | 0.20 | 0.02 | 0.247 | O 71% |
| 136 | 27.29 to 27.71 | 0.21 | 0.02 | 0.243 | O 71% |
| 137 | 27.63 to 27.92 | 0.22 | 0.01 | 0.238 | O 70% |
| 138 | 27.77 to 28.14 | 0.21 | 0.02 | 0.234 | O 69% |
| 139 | 27.99 to 28.31 | 0.22 | 0.02 | 0.230 | O 69% |
| 140 | 28.19 to 28.56 | 0.21 | 0.02 | 0.225 | O 69% |
| 141 | 28.36 to 28.74 | 0.19 | 0.02 | 0.221 | O 69% |
| 142 | 28.65 to 28.94 | 0.16 | 0.01 | 0.215 | O 69% |
| 143 | 28.85 to 29.18 | 0.15 | 0.02 | 0.211 | O 69% |
| 144 | 29.35 to 29.59 | 0.14 | 0.01 | 0.203 | O 68% |

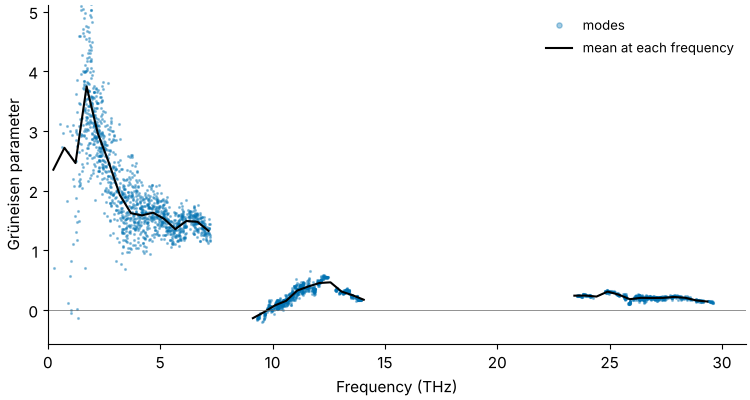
The volume Grüneisen parameters of 2,500 modes of ordering F2-1 picked at random from the mesh, of which 12 lie outside the plot. A positive one softens as the crystal swells. Modes with a negative one hold 2.3% of the heat capacity at 300 K.

#### Expansion to first order

Warming at a fixed cell builds up a thermal pressure, positive in compression, whose slope with temperature is Σ c·γᵢ/V over the modes, where c is a mode's heat capacity. Letting the cell yield turns that into α = S·Σ c·γ/V. At 300 K, Cv = 2.2547 k per atom and V = 13.397 Å³ per atom, so Cv/V = 2.3235 MPa/K.

| Direction | γ, weighted by heat capacity | Thermal pressure's slope (MPa/K) | α (10⁻⁶/K) |
| --- | --- | --- | --- |
| xx | 1.346 | 3.128 | 9.23 |
| yy | 1.274 | 2.961 | 4.42 |
| zz | 1.618 | 3.759 | 40.99 |
| yz | 0.044 | 0.102 | −2.66 |
| xz | −0.115 | −0.268 | −11.02 |
| xy | −0.098 | −0.228 | −7.73 |

The first three add up to a volume coefficient of 54.6×10⁻⁶/K, and the shears are engineering strains. The tensor's principal values are 1.9, 10.8, 41.9×10⁻⁶/K. Zero-point motion alone swells the static cell by 0.67% in volume. The heat capacity at constant pressure adds T·V·α·C·α, which is 0.0584 k per atom at 300 K.

| T (K) | γ = αBV/Cv | α along a (10⁻⁶/K) | along b | along c | α volume | Volume over the static one (%) | Cp (J/(K mol of atoms)) |
| --- | --- | --- | --- | --- | --- | --- | --- |
| 30 | 3.046 | 1.42 | 0.48 | 11.96 | 14.04 | 0.687 | 2.319 |
| 40 | 2.832 | 1.99 | 1.19 | 17.17 | 20.82 | 0.704 | 3.703 |
| 50 | 2.653 | 2.60 | 2.02 | 21.21 | 26.44 | 0.728 | 5.027 |
| 75 | 2.335 | 4.28 | 3.86 | 27.58 | 36.33 | 0.807 | 7.874 |
| 100 | 2.110 | 5.71 | 5.12 | 30.95 | 42.27 | 0.906 | 10.165 |
| 125 | 1.944 | 6.75 | 5.96 | 32.92 | 46.02 | 1.017 | 12.039 |
| 150 | 1.822 | 7.49 | 6.54 | 34.19 | 48.54 | 1.135 | 13.581 |
| 200 | 1.654 | 8.42 | 7.28 | 35.70 | 51.63 | 1.387 | 15.973 |
| 250 | 1.543 | 8.93 | 7.73 | 36.58 | 53.44 | 1.650 | 17.789 |
| 300 | 1.464 | 9.23 | 8.05 | 37.15 | 54.63 | 1.920 | 19.231 |
| 350 | 1.407 | 9.42 | 8.29 | 37.55 | 55.47 | 2.195 | 20.394 |
| 400 | 1.364 | 9.55 | 8.47 | 37.84 | 56.08 | 2.474 | 21.337 |
| 450 | 1.332 | 9.63 | 8.61 | 38.06 | 56.54 | 2.756 | 22.108 |
| 500 | 1.307 | 9.70 | 8.72 | 38.23 | 56.90 | 3.040 | 22.744 |
| 600 | 1.273 | 9.78 | 8.87 | 38.46 | 57.40 | 3.611 | 23.725 |
| 700 | 1.250 | 9.83 | 8.98 | 38.61 | 57.72 | 4.187 | 24.448 |

Under 30 K the mesh is too coarse for the few modes that count. By 800 K the strain from warming has passed 1.7% in the mean or 3% in one direction, and a theory of first order gives no value.

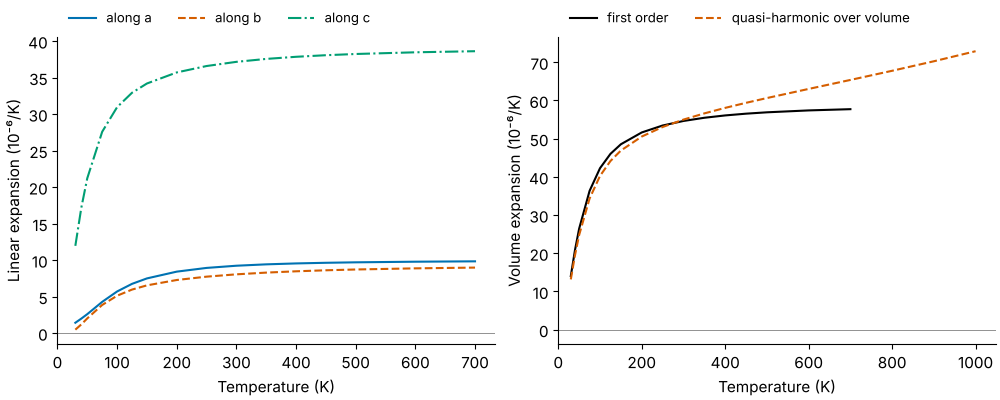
The coefficients of thermal expansion of ordering F2-1, along the conventional cell's axes to first order (left) and of its volume (right). The first-order curves end before the strain from warming passes 1.7% in the mean or 3% in one direction. The quasi-harmonic curve ends where its least free energy leaves the volumes in the fit, or at 1,000 K.

#### The quasi-harmonic approximation over volume

At each of these volumes the cell's shape and the atoms were relaxed in the static potential, and the phonons were calculated again. Energies are in meV per atom, the static one being measured from the static minimum.

| Change (%) | Volume (Å³/atom) | Static energy | Static pressure (GPa) | Lowest mode (THz) | Mean (THz) | Phonons' free energy at 0 K | 300 K | 600 K | 900 K | In the fit |
| --- | --- | --- | --- | --- | --- | --- | --- | --- | --- | --- |
| −3.5 | 12.928 | 3.46 | 2.444 | 0.25 | 11.260 | 69.85 | 33.98 | −62.22 | −194.53 | no |
| −2.0 | 13.129 | 1.09 | 1.337 | 0.25 | 11.182 | 69.37 | 32.85 | −64.30 | −197.60 | yes |
| −1.0 | 13.263 | 0.27 | 0.649 | 0.25 | 11.129 | 69.04 | 32.05 | −65.76 | −199.76 | yes |
| 0.0 | 13.397 | 0.00 | 0.000 | 0.23 | 11.072 | 68.68 | 31.04 | −67.67 | −202.57 | yes |
| 1.0 | 13.531 | 0.25 | −0.599 | 0.21 | 11.015 | 68.33 | 30.02 | −69.59 | −205.42 | yes |
| 2.0 | 13.665 | 0.99 | −1.160 | 0.21 | 10.966 | 68.03 | 29.17 | −71.19 | −207.79 | yes |
| 3.5 | 13.866 | 2.94 | −1.940 | 0.19 | 10.894 | 67.58 | 27.86 | −73.65 | −211.42 | yes |
| 5.0 | 14.067 | 5.82 | −2.639 | 0.16 | 10.823 | 67.14 | 26.42 | −76.39 | −215.49 | yes |
| 7.0 | 14.335 | 10.93 | −3.445 | 0.14 | 10.741 | 66.63 | 24.71 | −79.62 | −220.28 | yes |
| 9.5 | 14.670 | 18.79 | −3.623 | 0.29i | 10.713 | 66.46 | 23.98 | −80.98 | −222.25 | no |

Modes that are imaginary or under 0.1 THz are left out of the sums, and take their entropy with them. So the fit uses the longest run of volumes round the static one in which a real lowest mode keeps a third of its frequency, the share that is left out changes by under 0.05%, the cell relaxed, and the results lie on smooth curves.

The static energy is fitted by a third-order Birch–Murnaghan curve, which gives the calculated pressures within 0.02 GPa, and the phonons' free energy by a parabola, which misses it at 300 K by at most 0.095 meV per atom. Their sum F is least at the equilibrium volume. There B = V·∂²F/∂V², α = (∂s/∂V)/B with s the entropy, and Cp = Cv + T·V·B·α².

| T (K) | Volume (Å³/atom) | B (GPa) | α volume (10⁻⁶/K) | The same to first order | Cp (J/(K mol of atoms)) |
| --- | --- | --- | --- | --- | --- |
| 0 | 13.4841 | 61.6 | 0.0 | 0.0 | 0.000 |
| 50 | 13.4910 | 61.2 | 24.8 | 26.4 | 5.110 |
| 75 | 13.5012 | 60.8 | 34.3 | 36.3 | 7.947 |
| 100 | 13.5139 | 60.3 | 40.3 | 42.3 | 10.223 |
| 125 | 13.5281 | 59.9 | 44.1 | 46.0 | 12.083 |
| 150 | 13.5438 | 59.5 | 46.9 | 48.5 | 13.613 |
| 200 | 13.5766 | 58.6 | 50.6 | 51.6 | 15.985 |
| 250 | 13.6119 | 57.7 | 53.1 | 53.4 | 17.788 |
| 300 | 13.6490 | 56.9 | 55.0 | 54.6 | 19.222 |
| 350 | 13.6869 | 56.0 | 56.6 | 55.5 | 20.380 |
| 400 | 13.7264 | 55.1 | 58.1 | 56.1 | 21.320 |
| 450 | 13.7668 | 54.2 | 59.4 | 56.5 | 22.091 |
| 500 | 13.8081 | 53.3 | 60.6 | 56.9 | 22.730 |
| 600 | 13.8937 | 51.6 | 63.0 | 57.4 | 23.729 |
| 700 | 13.9832 | 49.8 | 65.4 | 57.7 | 24.483 |
| 800 | 14.0767 | 48.0 | 67.8 | none | 25.091 |
| 900 | 14.1741 | 46.2 | 70.3 | none | 25.613 |
| 1000 | 14.2759 | 44.4 | 72.9 | none | 26.085 |

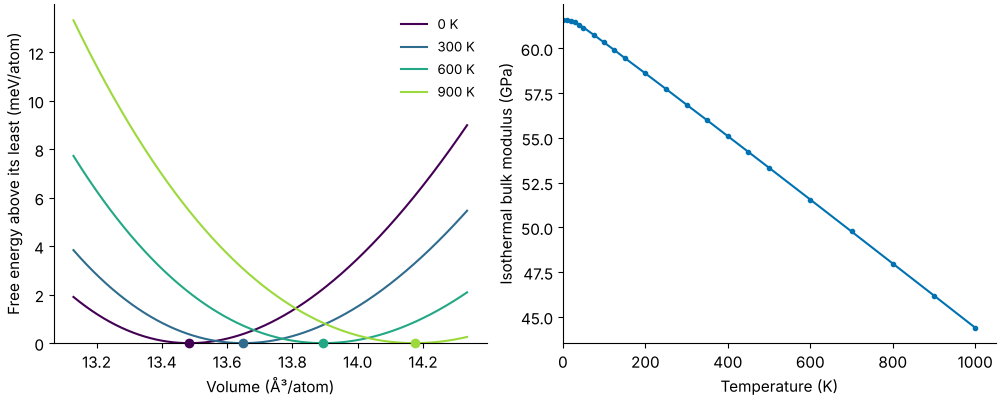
The fitted quasi-harmonic free energy of ordering F2-1 against volume, each curve measured from its own lowest value, with a dot on each minimum that lies inside the range (left). The bulk modulus is the curvature at the minimum (right).

#### Error bars

The first-order calculation was repeated with a supercell of 1344 atoms, a mesh of 6×4×4 and strains of ±1.0%. Its lowest mode is 0.32 THz. At 300 K the two runs give the following.

| Run | α along a (10⁻⁶/K) | along b | along c | α volume | γ = αBV/Cv | Static B (GPa) | Cp (J/(K mol of atoms)) | Entropy (J/(K mol of atoms)) |
| --- | --- | --- | --- | --- | --- | --- | --- | --- |
| Main | 9.23 | 8.05 | 37.15 | 54.63 | 1.46 | 62.27 | 19.23 | 23.90 |
| Repeated | 10.66 | 12.14 | 29.92 | 51.12 | 1.37 | 62.29 | 19.16 | 23.90 |

The fit over volume was repeated without an outer volume.

| Fit | B (GPa) | α volume (10⁻⁶/K) |
| --- | --- | --- |
| All volumes | 56.85 | 54.99 |
| Without the smallest | 57.72 | 55.09 |
| Without the largest | 56.31 | 55.81 |

| Value | Source | Arithmetic | Change |
| --- | --- | --- | --- |
| Volume expansion, first order (10⁻⁶/K) | supercell, mesh and strain | 51.12 − 54.63 | −3.51 |
| Volume expansion, first order (10⁻⁶/K) | the two theories | 54.99 − 54.63 | 0.36 |
| Volume expansion, quasi-harmonic over volume (10⁻⁶/K) | the two theories | 54.63 − 54.99 | −0.36 |
| Volume expansion, quasi-harmonic over volume (10⁻⁶/K) | the fit's range | 55.81 − 54.99 | 0.82 |
| Grüneisen parameter, αBV/Cv | supercell, mesh and strain | 1.37 − 1.46 | −0.09 |
| Grüneisen parameter, αBV/Cv | the two theories | 0.36 × 0.0268, which is BV/Cv in 10⁶ K | 0.01 |
| Cp (J/(K mol of atoms)) | supercell, mesh and strain | 19.16 − 19.23 | −0.07 |
| Cp (J/(K mol of atoms)) | the expansion's bar | 2 × 3.53/54.63 × 0.49, which is Cp − Cv | 0.06 |
| Vibrational entropy (J/(K mol of atoms)) | supercell, mesh and strain | 23.90 − 23.90 | 0.00 |
| Static bulk modulus (GPa) | supercell, mesh and strain | 62.29 − 62.27 | 0.02 |
| Bulk modulus, quasi-harmonic over volume (GPa) | the fit's range | 57.72 − 56.85 | 0.87 |

A value's bar is the root of the sum of the squares of its changes, and at least one in the last place that is printed.

### Ordering F2-3

The ordering (P1, 48 atoms) was taken from DFT and relaxed again in the learned potential, since phonons need a structure at rest in the forces that are used. Its volume went from 13.001 to 13.291 Å³ per atom, a change of 2.2%, and the furthest that an atom moved within the cell was 0.099 Å. The conventional cell is then a = 8.303, b = 9.804 and c = 9.804 Å, with α = 94.5°, β = 113.9° and γ = 113.9°.

The force constants come from moving each of the 48 atoms of the primitive cell by ±0.02 Å along three axes, in a supercell of 3264 atoms whose shortest repeat is 37.0 Å. On a mesh of 8×6×6 wave vectors, which avoids Γ, the frequencies reach 29.77 THz and average 11.05 THz. The lowest is 0.14 THz, so none on this mesh is imaginary.

The softest interpolated modes were calculated again in supercells that hold their wave vectors, which are given in the conventional cell's reciprocal axes.

| q | Atoms in the supercell | Lowest mode as interpolated (THz) | Calculated directly (THz) |
| --- | --- | --- | --- |
| (0, 1/2, 1/2) | 96 | 0.16i | 0.12i |

The mesh's modes are spread as follows, per atom of the crystal. Each mode is divided among the elements by their shares of its kinetic energy.

| Frequency (THz) | All | O | Cr | Ag | Ce |
| --- | --- | --- | --- | --- | --- |
| 0.00 to 0.99 | 0.0320 | 0.0111 | 0.0056 | 0.0069 | 0.0083 |
| 0.99 to 1.99 | 0.2174 | 0.0456 | 0.0207 | 0.1128 | 0.0383 |
| 1.99 to 2.98 | 0.2723 | 0.0787 | 0.0310 | 0.1100 | 0.0525 |
| 2.98 to 3.97 | 0.2313 | 0.1212 | 0.0464 | 0.0125 | 0.0513 |
| 3.97 to 4.96 | 0.2656 | 0.1663 | 0.0536 | 0.0044 | 0.0413 |
| 4.96 to 5.96 | 0.2591 | 0.1697 | 0.0553 | 0.0022 | 0.0320 |
| 5.96 to 6.95 | 0.1801 | 0.1350 | 0.0243 | 0.0007 | 0.0201 |
| 6.95 to 7.94 | 0.0421 | 0.0341 | 0.0043 | 0.0001 | 0.0035 |
| 8.93 to 9.93 | 0.0655 | 0.0613 | 0.0040 | 0.0000 | 0.0002 |
| 9.93 to 10.92 | 0.2675 | 0.2423 | 0.0242 | 0.0001 | 0.0008 |
| 10.92 to 11.91 | 0.2432 | 0.2159 | 0.0267 | 0.0001 | 0.0005 |
| 11.91 to 12.90 | 0.1321 | 0.1123 | 0.0194 | 0.0000 | 0.0003 |
| 12.90 to 13.90 | 0.1065 | 0.0887 | 0.0175 | 0.0000 | 0.0002 |
| 13.90 to 14.89 | 0.0185 | 0.0157 | 0.0027 | 0.0000 | 0.0000 |
| 22.83 to 23.82 | 0.0417 | 0.0308 | 0.0108 | 0.0000 | 0.0000 |
| 23.82 to 24.81 | 0.0781 | 0.0585 | 0.0196 | 0.0000 | 0.0001 |
| 24.81 to 25.81 | 0.0582 | 0.0469 | 0.0112 | 0.0000 | 0.0000 |
| 25.81 to 26.80 | 0.2044 | 0.1675 | 0.0369 | 0.0000 | 0.0001 |
| 26.80 to 27.79 | 0.1189 | 0.0856 | 0.0332 | 0.0000 | 0.0001 |
| 27.79 to 28.79 | 0.1059 | 0.0722 | 0.0336 | 0.0000 | 0.0001 |
| 28.79 to 29.78 | 0.0595 | 0.0406 | 0.0188 | 0.0000 | 0.0000 |

#### Heat capacity and entropy

With x = hν/kT, a mode adds k·x²eˣ/(eˣ − 1)² to the heat capacity, k[x/(eˣ − 1) − ln(1 − e⁻ˣ)] to the entropy, and hν/2 + kT ln(1 − e⁻ˣ) to the free energy. These are averaged over the mesh, and given per atom. The mean square frequency is 203.84 THz², which corresponds to a Debye temperature of (h/k)·√(5⟨ν²⟩/3) = 885 K.

| T (K) | Free energy (meV) | Energy (meV) | Entropy (k) | Cv (k) | Cv (J/(g K)) |
| --- | --- | --- | --- | --- | --- |
| 0 | 68.57 | 68.57 | 0.0000 | 0.0000 | 0.0000 |
| 30 | 68.47 | 68.82 | 0.1338 | 0.2891 | 0.0601 |
| 40 | 68.31 | 69.14 | 0.2395 | 0.4532 | 0.0942 |
| 50 | 68.05 | 69.60 | 0.3577 | 0.6100 | 0.1268 |
| 75 | 66.95 | 71.29 | 0.6712 | 0.9457 | 0.1966 |
| 100 | 65.17 | 73.62 | 0.9814 | 1.2145 | 0.2525 |
| 125 | 62.73 | 76.48 | 1.2767 | 1.4333 | 0.2979 |
| 150 | 59.68 | 79.77 | 1.5544 | 1.6124 | 0.3352 |
| 200 | 51.87 | 87.34 | 2.0581 | 1.8877 | 0.3924 |
| 250 | 42.03 | 95.94 | 2.5025 | 2.0940 | 0.4353 |
| 300 | 30.37 | 105.32 | 2.8991 | 2.2555 | 0.4689 |
| 350 | 17.10 | 115.33 | 3.2568 | 2.3835 | 0.4955 |
| 400 | 2.36 | 125.82 | 3.5820 | 2.4850 | 0.5166 |
| 450 | −13.73 | 136.71 | 3.8795 | 2.5659 | 0.5334 |
| 500 | −31.04 | 147.91 | 4.1533 | 2.6307 | 0.5469 |
| 600 | −68.99 | 171.02 | 4.6420 | 2.7256 | 0.5666 |
| 700 | −110.86 | 194.80 | 5.0672 | 2.7895 | 0.5799 |
| 800 | −156.18 | 219.04 | 5.4428 | 2.8341 | 0.5891 |
| 900 | −204.55 | 243.61 | 5.7786 | 2.8663 | 0.5958 |
| 1000 | −255.68 | 268.42 | 6.0818 | 2.8901 | 0.6008 |

#### Stiffness

The cell was strained by ±0.6% in each of the six Voigt directions, with shears as engineering strains, and its atoms were relaxed each time. x, y and z are the Cartesian axes in which the conventional cell's unit vectors are a = (1.000, 0.000, 0.000), b = (−0.405, 0.914, 0.000), c = (−0.405, −0.266, 0.875). Stresses are in GPa, and positive in tension.

| Strain | xx | yy | zz | yz | xz | xy | Energy (meV/atom) | Largest shift (Å) |
| --- | --- | --- | --- | --- | --- | --- | --- | --- |
| +xx | 0.578 | 0.326 | 0.311 | −0.025 | 0.012 | 0.008 | 0.146 | 0.019 |
| −xx | −0.608 | −0.343 | −0.331 | 0.021 | −0.013 | −0.010 | 0.151 | 0.019 |
| +yy | 0.326 | 0.415 | 0.292 | −0.026 | 0.026 | 0.010 | 0.105 | 0.034 |
| −yy | −0.344 | −0.447 | −0.310 | 0.035 | −0.022 | −0.005 | 0.110 | 0.033 |
| +zz | 0.311 | 0.293 | 0.419 | 0.028 | −0.009 | 0.004 | 0.105 | 0.032 |
| −zz | −0.331 | −0.308 | −0.440 | −0.028 | 0.014 | 0.000 | 0.109 | 0.030 |
| +yz | −0.026 | −0.034 | 0.023 | 0.152 | −0.040 | −0.033 | 0.038 | 0.018 |
| −yz | 0.020 | 0.027 | −0.033 | −0.154 | 0.041 | 0.033 | 0.039 | 0.018 |
| +xz | 0.008 | 0.022 | −0.016 | −0.040 | 0.175 | 0.002 | 0.044 | 0.014 |
| −xz | −0.017 | −0.026 | 0.007 | 0.041 | −0.172 | 0.000 | 0.044 | 0.014 |
| +xy | 0.005 | 0.004 | 0.000 | −0.034 | 0.002 | 0.174 | 0.044 | 0.015 |
| −xy | −0.013 | −0.011 | −0.003 | 0.033 | −0.001 | −0.172 | 0.044 | 0.015 |

Each column of the stiffness is the difference between two such stresses over 0.012. So C₁₁ = (0.578 − (−0.608))/0.012 = 98.9 GPa. Making the matrix symmetric and giving it the relaxed structure's symmetry changes no entry by more than 0.1 GPa.

| C (GPa) | xx | yy | zz | yz | xz | xy |
| --- | --- | --- | --- | --- | --- | --- |
| xx | 98.9 | 55.8 | 53.5 | −3.8 | 2.1 | 1.5 |
| yy | 55.8 | 71.8 | 50.1 | −5.1 | 4.0 | 1.2 |
| zz | 53.5 | 50.1 | 71.6 | 4.7 | −1.9 | 0.3 |
| yz | −3.8 | −5.1 | 4.7 | 25.5 | −6.8 | −5.5 |
| xz | 2.1 | 4.0 | −1.9 | −6.8 | 29.0 | 0.2 |
| xy | 1.5 | 1.2 | 0.3 | −5.5 | 0.2 | 28.9 |

Its least eigenvalue is 15.4 GPa, so it resists every strain. Its inverse is the compliance S, and one over the sum of S's upper left nine entries is the static bulk modulus under even pressure, 60.1 GPa.

#### Grüneisen parameters

The force constants were calculated again in each of the twelve strained cells. A mode with eigenvector e and angular frequency ω then has γᵢ = −⟨e|∂D/∂εᵢ|e⟩/(2ω²) = −∂ln ω/∂εᵢ, where D is the dynamical matrix, and its volume parameter is the mean of γ along x, y and z. The optical modes at Γ are these. Each tensor is given the relaxed structure's symmetry, since a supercell can have less. Modes within 0.005 THz share their mean. No separate long-range electric term is added to the phonons, so the splitting of longitudinal from transverse optical modes is missing at Γ and rough near it.

| Mode | THz | Mostly | γ xx | γ yy | γ zz | γ volume |
| --- | --- | --- | --- | --- | --- | --- |
| 4 | 1.37 | Ag 41% | 2.66 | 3.45 | 2.97 | 3.03 |
| 5 | 1.47 | Ag 31% | 2.62 | 2.08 | 2.51 | 2.40 |
| 6 | 1.65 | Ag 44% | 2.20 | 3.53 | 2.89 | 2.87 |
| 7 | 1.68 | Ag 84% | 1.81 | 6.13 | 3.81 | 3.92 |
| 8 | 1.76 | Ag 56% | 4.67 | 6.10 | 4.81 | 5.19 |
| 9 | 1.80 | Ag 63% | 2.28 | 4.92 | 3.99 | 3.73 |
| 10 | 1.87 | Ag 73% | 2.65 | 2.72 | 2.21 | 2.52 |
| 11 | 1.91 | Ag 81% | 3.48 | 2.21 | 2.35 | 2.68 |
| 12 | 1.92 | Ag 84% | 2.03 | 3.92 | 2.91 | 2.95 |
| 13 | 2.05 | Ag 33% | 2.98 | 2.05 | 1.99 | 2.34 |
| 14 | 2.09 | Ag 40% | 4.08 | 3.08 | 3.56 | 3.57 |
| 15 | 2.13 | Ag 57% | 1.54 | 5.59 | 4.16 | 3.76 |
| 16 | 2.19 | Ag 40% | 3.04 | 3.10 | 3.35 | 3.16 |
| 17 | 2.28 | Ag 44% | 3.93 | 2.24 | 2.82 | 2.99 |
| 18 | 2.34 | Ag 61% | 3.57 | 2.54 | 3.40 | 3.17 |
| 19 | 2.39 | Ag 52% | 3.95 | 2.24 | 3.03 | 3.08 |
| 20 | 2.49 | Ag 41% | 3.42 | 3.75 | 4.05 | 3.74 |
| 21 | 2.51 | Ag 55% | 3.88 | 2.31 | 3.13 | 3.11 |
| 22 | 2.61 | O 45% | 2.03 | 2.22 | 2.58 | 2.28 |
| 23 | 2.86 | O 38% | 1.36 | 1.61 | 1.84 | 1.60 |
| 24 | 3.00 | O 46% | 2.72 | 1.70 | 2.09 | 2.17 |
| 25 | 3.07 | O 57% | 2.15 | 1.43 | 1.83 | 1.80 |
| 26 | 3.14 | O 39% | 3.60 | 1.17 | 1.39 | 2.05 |
| 27 | 3.15 | O 67% | 1.36 | 2.43 | 2.03 | 1.94 |
| 28 | 3.18 | O 46% | 2.47 | 2.26 | 2.67 | 2.47 |
| 29 | 3.20 | O 36% | 2.68 | 1.61 | 1.47 | 1.92 |
| 30 | 3.29 | O 44% | 1.89 | 1.57 | 1.15 | 1.54 |
| 31 | 3.41 | O 49% | 2.79 | 1.79 | 1.83 | 2.14 |
| 32 | 3.51 | O 55% | 2.28 | 2.63 | 2.34 | 2.42 |
| 33 | 3.58 | O 55% | 1.59 | 1.30 | 1.20 | 1.36 |
| 34 | 3.65 | O 51% | 0.11 | 1.15 | 1.18 | 0.81 |
| 35 | 3.77 | O 57% | 1.98 | 0.98 | 0.79 | 1.25 |
| 36 | 3.82 | O 62% | 1.13 | 1.12 | 1.10 | 1.12 |
| 37 | 3.94 | O 50% | 2.27 | 1.74 | 1.49 | 1.84 |
| 38 | 4.01 | O 74% | 1.50 | 1.98 | 2.04 | 1.84 |
| 39 | 4.11 | O 71% | 1.57 | 1.66 | 1.71 | 1.65 |
| 40 | 4.13 | O 65% | 1.83 | 2.39 | 2.27 | 2.16 |
| 41 | 4.20 | O 55% | 1.55 | 1.35 | 1.25 | 1.38 |
| 42 | 4.21 | O 53% | 1.49 | 1.58 | 1.38 | 1.48 |
| 43 | 4.30 | O 63% | 1.02 | 1.09 | 0.89 | 1.00 |
| 44 | 4.46 | O 68% | 2.66 | 2.04 | 2.14 | 2.28 |
| 45 | 4.60 | O 54% | 1.47 | 1.68 | 1.42 | 1.52 |
| 46 | 4.61 | O 56% | 1.54 | 1.78 | 2.03 | 1.78 |
| 47 | 4.78 | O 57% | 1.83 | 1.98 | 2.01 | 1.94 |
| 48 | 4.88 | O 60% | 2.24 | 1.62 | 1.69 | 1.85 |
| 49 | 4.92 | O 76% | 1.83 | 1.36 | 1.62 | 1.60 |
| 50 | 4.98 | O 67% | 1.31 | 1.26 | 1.53 | 1.37 |
| 51 | 4.98 | O 68% | 1.31 | 1.26 | 1.53 | 1.37 |
| 52 | 5.05 | O 67% | 1.80 | 1.07 | 1.33 | 1.40 |
| 53 | 5.19 | O 66% | 2.14 | 1.92 | 1.95 | 2.00 |
| 54 | 5.37 | O 54% | 2.13 | 1.49 | 1.82 | 1.82 |
| 55 | 5.42 | O 57% | 1.18 | 1.46 | 1.56 | 1.40 |
| 56 | 5.50 | O 82% | 1.62 | 1.21 | 1.70 | 1.51 |
| 57 | 5.55 | O 71% | 2.13 | 1.75 | 1.81 | 1.90 |
| 58 | 5.70 | O 57% | 1.05 | 0.89 | 1.33 | 1.09 |
| 59 | 5.71 | O 55% | 2.17 | 1.69 | 1.96 | 1.94 |
| 60 | 5.78 | O 64% | 1.50 | 1.33 | 1.30 | 1.38 |
| 61 | 5.84 | O 75% | 1.26 | 0.88 | 0.97 | 1.04 |
| 62 | 5.94 | O 68% | 2.43 | 1.53 | 1.43 | 1.79 |
| 63 | 6.22 | O 74% | 2.09 | 1.55 | 1.73 | 1.79 |
| 64 | 6.32 | O 79% | 2.05 | 1.74 | 1.75 | 1.85 |
| 65 | 6.37 | O 84% | 2.08 | 1.43 | 1.28 | 1.59 |
| 66 | 6.40 | O 70% | 2.01 | 1.15 | 1.25 | 1.47 |
| 67 | 6.57 | O 65% | 1.67 | 1.06 | 1.12 | 1.28 |
| 68 | 6.61 | O 81% | 1.57 | 1.42 | 1.30 | 1.43 |
| 69 | 6.72 | O 79% | 1.58 | 1.22 | 1.33 | 1.38 |
| 70 | 6.93 | O 79% | 2.30 | 1.00 | 1.00 | 1.44 |
| 71 | 6.98 | O 87% | 2.35 | 1.50 | 1.84 | 1.90 |
| 72 | 7.47 | O 85% | 1.76 | 0.65 | 0.93 | 1.12 |
| 73 | 9.55 | O 93% | −0.02 | −0.20 | −0.16 | −0.13 |
| 74 | 9.57 | O 96% | 0.25 | −0.04 | 0.03 | 0.08 |
| 75 | 9.80 | O 87% | −0.26 | −0.19 | −0.06 | −0.17 |
| 76 | 9.98 | O 92% | −0.07 | −0.03 | 0.01 | −0.03 |
| 77 | 10.01 | O 94% | 0.10 | 0.06 | 0.06 | 0.07 |
| 78 | 10.08 | O 91% | 0.15 | 0.02 | 0.05 | 0.08 |
| 79 | 10.16 | O 94% | 0.14 | 0.14 | 0.14 | 0.14 |
| 80 | 10.21 | O 92% | 0.13 | 0.13 | 0.15 | 0.14 |
| 81 | 10.23 | O 89% | 0.06 | −0.02 | 0.04 | 0.02 |
| 82 | 10.35 | O 90% | −0.12 | 0.32 | 0.38 | 0.19 |
| 83 | 10.48 | O 94% | 0.26 | 0.17 | 0.18 | 0.21 |
| 84 | 10.55 | O 88% | 0.23 | 0.06 | 0.15 | 0.15 |
| 85 | 10.62 | O 92% | 0.42 | 0.08 | 0.11 | 0.20 |
| 86 | 10.78 | O 93% | 0.43 | 0.21 | 0.23 | 0.29 |
| 87 | 10.83 | O 86% | 0.31 | 0.09 | 0.17 | 0.19 |
| 88 | 10.89 | O 90% | 0.10 | 0.17 | 0.31 | 0.19 |
| 89 | 10.97 | O 95% | 0.59 | 0.31 | 0.31 | 0.40 |
| 90 | 11.04 | O 89% | 0.27 | 0.36 | 0.37 | 0.33 |
| 91 | 11.09 | O 86% | 0.27 | 0.14 | 0.14 | 0.18 |
| 92 | 11.23 | O 87% | 0.46 | 0.25 | 0.24 | 0.31 |
| 93 | 11.25 | O 91% | 0.36 | 0.26 | 0.25 | 0.29 |
| 94 | 11.27 | O 89% | 0.37 | 0.15 | 0.18 | 0.24 |
| 95 | 11.40 | O 89% | 0.45 | 0.41 | 0.46 | 0.44 |
| 96 | 11.48 | O 89% | 0.38 | 0.16 | 0.15 | 0.23 |
| 97 | 11.58 | O 91% | 0.33 | 0.26 | 0.27 | 0.29 |
| 98 | 11.78 | O 86% | 0.32 | 0.25 | 0.31 | 0.30 |
| 99 | 11.86 | O 87% | 0.23 | 0.20 | 0.21 | 0.21 |
| 100 | 11.93 | O 86% | 0.36 | 0.29 | 0.40 | 0.35 |
| 101 | 12.03 | O 87% | 0.65 | 0.50 | 0.51 | 0.55 |
| 102 | 12.19 | O 86% | 0.61 | 0.52 | 0.54 | 0.56 |
| 103 | 12.36 | O 79% | 0.62 | 0.34 | 0.38 | 0.45 |
| 104 | 12.42 | O 85% | 0.66 | 0.28 | 0.30 | 0.41 |
| 105 | 12.79 | O 83% | 0.35 | 0.46 | 0.42 | 0.41 |
| 106 | 12.82 | O 86% | 0.61 | 0.65 | 0.51 | 0.59 |
| 107 | 13.04 | O 81% | 0.31 | 0.35 | 0.23 | 0.29 |
| 108 | 13.12 | O 80% | 0.33 | 0.32 | 0.28 | 0.31 |
| 109 | 13.31 | O 84% | 0.37 | 0.21 | 0.20 | 0.26 |
| 110 | 13.43 | O 86% | 0.50 | 0.29 | 0.29 | 0.36 |
| 111 | 13.51 | O 82% | 0.50 | 0.20 | 0.22 | 0.31 |
| 112 | 14.03 | O 85% | 0.57 | 0.15 | 0.16 | 0.29 |
| 113 | 23.27 | O 72% | 0.03 | 0.49 | 0.56 | 0.36 |
| 114 | 23.40 | O 74% | 0.11 | 0.48 | 0.54 | 0.38 |
| 115 | 24.08 | O 74% | −0.05 | 0.43 | 0.44 | 0.27 |
| 116 | 24.52 | O 73% | −0.14 | 0.35 | 0.37 | 0.20 |
| 117 | 24.59 | O 72% | 0.19 | 0.29 | 0.32 | 0.27 |
| 118 | 24.73 | O 79% | 0.10 | 0.32 | 0.33 | 0.25 |
| 119 | 25.52 | O 84% | 0.25 | 0.14 | 0.11 | 0.17 |
| 120 | 25.57 | O 77% | 0.27 | 0.17 | 0.17 | 0.20 |
| 121 | 25.72 | O 83% | 0.29 | 0.05 | 0.02 | 0.12 |
| 122 | 25.91 | O 81% | 0.28 | 0.07 | 0.05 | 0.13 |
| 123 | 26.18 | O 76% | 0.31 | 0.14 | 0.25 | 0.23 |
| 124 | 26.28 | O 73% | 0.35 | 0.19 | 0.21 | 0.25 |
| 125 | 26.37 | O 79% | 0.44 | 0.12 | 0.18 | 0.25 |
| 126 | 26.44 | O 90% | 0.29 | 0.08 | 0.09 | 0.15 |
| 127 | 26.46 | O 75% | 0.18 | 0.22 | 0.16 | 0.18 |
| 128 | 26.46 | O 91% | 0.18 | 0.22 | 0.16 | 0.18 |
| 129 | 26.55 | O 87% | 0.22 | 0.17 | 0.14 | 0.18 |
| 130 | 26.69 | O 86% | 0.22 | 0.15 | 0.16 | 0.18 |
| 131 | 26.78 | O 70% | 0.20 | 0.30 | 0.26 | 0.25 |
| 132 | 26.84 | O 73% | 0.39 | 0.23 | 0.25 | 0.29 |
| 133 | 27.05 | O 72% | 0.45 | 0.14 | 0.12 | 0.23 |
| 134 | 27.06 | O 77% | 0.33 | 0.19 | 0.22 | 0.24 |
| 135 | 27.49 | O 70% | 0.26 | 0.26 | 0.26 | 0.26 |
| 136 | 27.63 | O 69% | 0.17 | 0.19 | 0.20 | 0.19 |
| 137 | 27.99 | O 70% | 0.25 | 0.15 | 0.18 | 0.19 |
| 138 | 28.10 | O 69% | 0.11 | 0.24 | 0.21 | 0.19 |
| 139 | 28.17 | O 70% | 0.25 | 0.15 | 0.11 | 0.17 |
| 140 | 28.25 | O 66% | 0.27 | 0.13 | 0.13 | 0.18 |
| 141 | 28.44 | O 68% | 0.29 | 0.11 | 0.12 | 0.17 |
| 142 | 28.60 | O 68% | 0.15 | 0.29 | 0.24 | 0.23 |
| 143 | 29.32 | O 68% | 0.16 | 0.22 | 0.19 | 0.19 |
| 144 | 29.51 | O 68% | 0.12 | 0.24 | 0.21 | 0.19 |

Over the whole mesh, with the branches numbered by frequency at each wave vector:

| Branch | Range (THz) | Mean γ | Its standard deviation | Heat capacity at 300 K (k) | Mostly |
| --- | --- | --- | --- | --- | --- |
| 1 | 0.14 to 1.00 | 9.89 | 24.66 | 0.999 | O 37% |
| 2 | 0.25 to 1.14 | 3.61 | 1.15 | 0.998 | O 33% |
| 3 | 0.58 to 1.39 | 3.51 | 0.85 | 0.997 | O 33% |
| 4 | 1.20 to 1.50 | 3.40 | 0.60 | 0.996 | Ag 33% |
| 5 | 1.31 to 1.59 | 3.12 | 0.55 | 0.996 | Ag 39% |
| 6 | 1.48 to 1.66 | 3.10 | 0.45 | 0.995 | Ag 52% |
| 7 | 1.52 to 1.72 | 3.15 | 0.52 | 0.994 | Ag 58% |
| 8 | 1.63 to 1.80 | 3.15 | 0.51 | 0.994 | Ag 60% |
| 9 | 1.70 to 1.87 | 2.89 | 0.45 | 0.993 | Ag 65% |
| 10 | 1.77 to 1.90 | 2.73 | 0.34 | 0.993 | Ag 66% |
| 11 | 1.78 to 1.96 | 2.79 | 0.44 | 0.992 | Ag 65% |
| 12 | 1.92 to 2.00 | 2.92 | 0.40 | 0.992 | Ag 67% |
| 13 | 1.95 to 2.08 | 2.78 | 0.34 | 0.991 | Ag 64% |
| 14 | 2.02 to 2.14 | 2.97 | 0.41 | 0.991 | Ag 64% |
| 15 | 2.06 to 2.22 | 3.05 | 0.38 | 0.990 | Ag 63% |
| 16 | 2.11 to 2.25 | 3.04 | 0.29 | 0.990 | Ag 62% |
| 17 | 2.21 to 2.37 | 3.10 | 0.33 | 0.989 | Ag 53% |
| 18 | 2.29 to 2.43 | 3.11 | 0.37 | 0.988 | Ag 48% |
| 19 | 2.34 to 2.54 | 2.95 | 0.31 | 0.988 | Ag 41% |
| 20 | 2.39 to 2.60 | 2.97 | 0.30 | 0.987 | Ag 38% |
| 21 | 2.50 to 2.68 | 2.80 | 0.38 | 0.986 | O 40% |
| 22 | 2.57 to 2.77 | 2.69 | 0.36 | 0.985 | O 37% |
| 23 | 2.63 to 2.87 | 2.50 | 0.37 | 0.984 | O 42% |
| 24 | 2.73 to 2.97 | 2.28 | 0.37 | 0.983 | O 46% |
| 25 | 2.85 to 3.07 | 2.03 | 0.32 | 0.982 | O 48% |
| 26 | 2.92 to 3.17 | 1.98 | 0.32 | 0.981 | O 46% |
| 27 | 3.00 to 3.24 | 1.94 | 0.35 | 0.980 | O 46% |
| 28 | 3.06 to 3.30 | 1.85 | 0.34 | 0.979 | O 47% |
| 29 | 3.22 to 3.43 | 1.73 | 0.22 | 0.977 | O 49% |
| 30 | 3.27 to 3.47 | 1.63 | 0.29 | 0.976 | O 50% |
| 31 | 3.41 to 3.54 | 1.62 | 0.27 | 0.975 | O 51% |
| 32 | 3.50 to 3.65 | 1.61 | 0.23 | 0.973 | O 54% |
| 33 | 3.58 to 3.75 | 1.49 | 0.23 | 0.972 | O 57% |
| 34 | 3.62 to 3.80 | 1.54 | 0.27 | 0.971 | O 56% |
| 35 | 3.73 to 3.94 | 1.62 | 0.20 | 0.970 | O 57% |
| 36 | 3.81 to 3.98 | 1.61 | 0.20 | 0.968 | O 62% |
| 37 | 3.92 to 4.11 | 1.64 | 0.15 | 0.966 | O 63% |
| 38 | 3.99 to 4.17 | 1.62 | 0.19 | 0.965 | O 62% |
| 39 | 4.07 to 4.25 | 1.63 | 0.16 | 0.964 | O 61% |
| 40 | 4.13 to 4.37 | 1.77 | 0.18 | 0.962 | O 63% |
| 41 | 4.22 to 4.42 | 1.68 | 0.17 | 0.961 | O 62% |
| 42 | 4.24 to 4.52 | 1.74 | 0.19 | 0.960 | O 61% |
| 43 | 4.33 to 4.59 | 1.72 | 0.21 | 0.958 | O 61% |
| 44 | 4.46 to 4.61 | 1.76 | 0.24 | 0.957 | O 61% |
| 45 | 4.51 to 4.70 | 1.71 | 0.21 | 0.956 | O 62% |
| 46 | 4.60 to 4.78 | 1.70 | 0.14 | 0.954 | O 64% |
| 47 | 4.70 to 4.87 | 1.66 | 0.20 | 0.953 | O 64% |
| 48 | 4.77 to 4.92 | 1.60 | 0.16 | 0.951 | O 64% |
| 49 | 4.86 to 5.05 | 1.58 | 0.16 | 0.950 | O 65% |
| 50 | 4.95 to 5.10 | 1.65 | 0.17 | 0.948 | O 63% |
| 51 | 5.01 to 5.16 | 1.62 | 0.16 | 0.947 | O 63% |
| 52 | 5.09 to 5.25 | 1.55 | 0.22 | 0.945 | O 64% |
| 53 | 5.12 to 5.31 | 1.53 | 0.15 | 0.944 | O 64% |
| 54 | 5.21 to 5.41 | 1.52 | 0.18 | 0.942 | O 62% |
| 55 | 5.28 to 5.49 | 1.51 | 0.17 | 0.940 | O 63% |
| 56 | 5.32 to 5.58 | 1.53 | 0.15 | 0.939 | O 66% |
| 57 | 5.51 to 5.67 | 1.53 | 0.16 | 0.936 | O 66% |
| 58 | 5.56 to 5.73 | 1.50 | 0.18 | 0.935 | O 67% |
| 59 | 5.68 to 5.82 | 1.60 | 0.16 | 0.933 | O 68% |
| 60 | 5.71 to 5.87 | 1.55 | 0.15 | 0.931 | O 68% |
| 61 | 5.82 to 5.95 | 1.66 | 0.19 | 0.929 | O 68% |
| 62 | 5.89 to 6.02 | 1.69 | 0.13 | 0.927 | O 74% |
| 63 | 6.02 to 6.21 | 1.52 | 0.15 | 0.924 | O 76% |
| 64 | 6.07 to 6.33 | 1.49 | 0.12 | 0.923 | O 76% |
| 65 | 6.17 to 6.40 | 1.43 | 0.09 | 0.920 | O 72% |
| 66 | 6.22 to 6.53 | 1.40 | 0.13 | 0.918 | O 71% |
| 67 | 6.40 to 6.66 | 1.34 | 0.16 | 0.914 | O 70% |
| 68 | 6.59 to 6.75 | 1.44 | 0.20 | 0.910 | O 76% |
| 69 | 6.67 to 6.87 | 1.51 | 0.17 | 0.907 | O 79% |
| 70 | 6.82 to 6.95 | 1.50 | 0.15 | 0.905 | O 80% |
| 71 | 6.95 to 7.18 | 1.38 | 0.16 | 0.901 | O 77% |
| 72 | 7.16 to 7.46 | 1.11 | 0.06 | 0.892 | O 85% |
| 73 | 9.45 to 9.55 | −0.08 | 0.06 | 0.828 | O 94% |
| 74 | 9.52 to 9.60 | 0.04 | 0.03 | 0.826 | O 95% |
| 75 | 9.81 to 9.94 | 0.00 | 0.05 | 0.815 | O 92% |
| 76 | 9.88 to 9.98 | 0.01 | 0.02 | 0.813 | O 93% |
| 77 | 9.98 to 10.15 | 0.00 | 0.04 | 0.810 | O 90% |
| 78 | 10.05 to 10.18 | 0.05 | 0.04 | 0.808 | O 91% |
| 79 | 10.10 to 10.24 | 0.07 | 0.03 | 0.806 | O 91% |
| 80 | 10.14 to 10.27 | 0.11 | 0.04 | 0.804 | O 92% |
| 81 | 10.21 to 10.37 | 0.12 | 0.05 | 0.802 | O 91% |
| 82 | 10.31 to 10.44 | 0.15 | 0.04 | 0.799 | O 91% |
| 83 | 10.41 to 10.50 | 0.21 | 0.04 | 0.796 | O 93% |
| 84 | 10.48 to 10.65 | 0.20 | 0.04 | 0.793 | O 90% |
| 85 | 10.57 to 10.77 | 0.13 | 0.04 | 0.789 | O 88% |
| 86 | 10.67 to 10.81 | 0.16 | 0.07 | 0.787 | O 87% |
| 87 | 10.76 to 10.89 | 0.23 | 0.04 | 0.784 | O 90% |
| 88 | 10.78 to 10.92 | 0.24 | 0.03 | 0.782 | O 90% |
| 89 | 10.92 to 11.01 | 0.33 | 0.03 | 0.779 | O 93% |
| 90 | 10.99 to 11.09 | 0.32 | 0.02 | 0.776 | O 92% |
| 91 | 11.07 to 11.22 | 0.27 | 0.03 | 0.773 | O 89% |
| 92 | 11.13 to 11.26 | 0.28 | 0.03 | 0.770 | O 88% |
| 93 | 11.23 to 11.33 | 0.28 | 0.03 | 0.768 | O 88% |
| 94 | 11.27 to 11.38 | 0.30 | 0.03 | 0.766 | O 88% |
| 95 | 11.35 to 11.45 | 0.32 | 0.05 | 0.764 | O 89% |
| 96 | 11.37 to 11.52 | 0.30 | 0.04 | 0.761 | O 88% |
| 97 | 11.50 to 11.62 | 0.27 | 0.04 | 0.758 | O 88% |
| 98 | 11.56 to 11.77 | 0.27 | 0.03 | 0.755 | O 87% |
| 99 | 11.73 to 11.87 | 0.34 | 0.04 | 0.750 | O 88% |
| 100 | 11.77 to 11.97 | 0.32 | 0.02 | 0.746 | O 87% |
| 101 | 12.00 to 12.19 | 0.54 | 0.03 | 0.739 | O 87% |
| 102 | 12.12 to 12.28 | 0.52 | 0.04 | 0.734 | O 87% |
| 103 | 12.27 to 12.42 | 0.40 | 0.02 | 0.730 | O 84% |
| 104 | 12.36 to 12.43 | 0.39 | 0.02 | 0.728 | O 83% |
| 105 | 12.76 to 12.81 | 0.58 | 0.05 | 0.714 | O 85% |
| 106 | 12.80 to 12.85 | 0.52 | 0.06 | 0.712 | O 84% |
| 107 | 13.03 to 13.13 | 0.28 | 0.01 | 0.703 | O 81% |
| 108 | 13.10 to 13.23 | 0.31 | 0.02 | 0.700 | O 81% |
| 109 | 13.29 to 13.39 | 0.32 | 0.02 | 0.694 | O 85% |
| 110 | 13.34 to 13.43 | 0.33 | 0.02 | 0.692 | O 85% |
| 111 | 13.52 to 13.82 | 0.33 | 0.01 | 0.681 | O 84% |
| 112 | 13.86 to 14.06 | 0.31 | 0.01 | 0.670 | O 85% |
| 113 | 23.29 to 23.53 | 0.36 | 0.02 | 0.348 | O 73% |
| 114 | 23.41 to 23.74 | 0.35 | 0.01 | 0.343 | O 74% |
| 115 | 24.09 to 24.36 | 0.27 | 0.01 | 0.325 | O 75% |
| 116 | 24.35 to 24.54 | 0.22 | 0.01 | 0.318 | O 74% |
| 117 | 24.60 to 24.77 | 0.26 | 0.01 | 0.313 | O 74% |
| 118 | 24.71 to 24.86 | 0.24 | 0.00 | 0.310 | O 77% |
| 119 | 25.44 to 25.53 | 0.17 | 0.01 | 0.292 | O 81% |
| 120 | 25.46 to 25.62 | 0.17 | 0.02 | 0.291 | O 81% |
| 121 | 25.72 to 25.90 | 0.13 | 0.01 | 0.284 | O 80% |
| 122 | 25.83 to 25.95 | 0.14 | 0.01 | 0.281 | O 81% |
| 123 | 26.18 to 26.33 | 0.21 | 0.02 | 0.273 | O 80% |
| 124 | 26.28 to 26.38 | 0.22 | 0.02 | 0.271 | O 80% |
| 125 | 26.32 to 26.44 | 0.23 | 0.02 | 0.269 | O 84% |
| 126 | 26.40 to 26.48 | 0.19 | 0.02 | 0.268 | O 87% |
| 127 | 26.44 to 26.59 | 0.19 | 0.01 | 0.266 | O 84% |
| 128 | 26.47 to 26.61 | 0.17 | 0.01 | 0.265 | O 85% |
| 129 | 26.54 to 26.69 | 0.21 | 0.03 | 0.264 | O 82% |
| 130 | 26.65 to 26.78 | 0.25 | 0.03 | 0.262 | O 77% |
| 131 | 26.73 to 26.97 | 0.25 | 0.02 | 0.259 | O 75% |
| 132 | 26.84 to 27.09 | 0.25 | 0.02 | 0.256 | O 74% |
| 133 | 26.93 to 27.30 | 0.25 | 0.01 | 0.252 | O 71% |
| 134 | 27.08 to 27.45 | 0.22 | 0.02 | 0.247 | O 72% |
| 135 | 27.38 to 27.57 | 0.23 | 0.02 | 0.244 | O 71% |
| 136 | 27.49 to 27.83 | 0.21 | 0.01 | 0.240 | O 70% |
| 137 | 27.68 to 27.99 | 0.19 | 0.02 | 0.235 | O 68% |
| 138 | 27.89 to 28.22 | 0.17 | 0.02 | 0.231 | O 68% |
| 139 | 28.12 to 28.49 | 0.16 | 0.03 | 0.228 | O 68% |
| 140 | 28.20 to 28.56 | 0.18 | 0.02 | 0.225 | O 68% |
| 141 | 28.45 to 28.99 | 0.18 | 0.03 | 0.219 | O 69% |
| 142 | 28.61 to 29.02 | 0.16 | 0.03 | 0.215 | O 69% |
| 143 | 29.13 to 29.37 | 0.19 | 0.01 | 0.207 | O 68% |
| 144 | 29.37 to 29.77 | 0.18 | 0.01 | 0.201 | O 68% |

#### Expansion to first order

Warming at a fixed cell builds up a thermal pressure, positive in compression, whose slope with temperature is Σ c·γᵢ/V over the modes, where c is a mode's heat capacity. Letting the cell yield turns that into α = S·Σ c·γ/V. At 300 K, Cv = 2.2555 k per atom and V = 13.291 Å³ per atom, so Cv/V = 2.3430 MPa/K.

| Direction | γ, weighted by heat capacity | Thermal pressure's slope (MPa/K) | α (10⁻⁶/K) |
| --- | --- | --- | --- |
| xx | 1.624 | 3.805 | 17.64 |
| yy | 1.388 | 3.253 | 18.91 |
| zz | 1.429 | 3.348 | 19.81 |
| yz | 0.067 | 0.156 | 2.96 |
| xz | −0.149 | −0.349 | −13.86 |
| xy | −0.111 | −0.259 | −10.28 |

The first three add up to a volume coefficient of 56.4×10⁻⁶/K, and the shears are engineering strains. The tensor's principal values are 10.5, 17.8, 28.1×10⁻⁶/K. Zero-point motion alone swells the static cell by 0.68% in volume. The heat capacity at constant pressure adds T·V·α·C·α, which is 0.0586 k per atom at 300 K.

| T (K) | γ = αBV/Cv | α along a (10⁻⁶/K) | along b | along c | α volume | Volume over the static one (%) | Cp (J/(K mol of atoms)) |
| --- | --- | --- | --- | --- | --- | --- | --- |
| 30 | 3.247 | 5.36 | 8.08 | 8.08 | 16.23 | 0.701 | 2.408 |
| 40 | 2.898 | 6.76 | 10.91 | 10.91 | 22.72 | 0.720 | 3.780 |
| 50 | 2.672 | 8.09 | 13.10 | 13.10 | 28.18 | 0.746 | 5.093 |
| 75 | 2.323 | 10.87 | 16.68 | 16.68 | 37.98 | 0.830 | 7.920 |
| 100 | 2.092 | 12.85 | 18.66 | 18.66 | 43.93 | 0.933 | 10.197 |
| 125 | 1.924 | 14.23 | 19.85 | 19.85 | 47.69 | 1.048 | 12.063 |
| 150 | 1.801 | 15.22 | 20.63 | 20.63 | 50.21 | 1.170 | 13.600 |
| 200 | 1.633 | 16.47 | 21.57 | 21.57 | 53.32 | 1.430 | 15.986 |
| 250 | 1.523 | 17.19 | 22.13 | 22.13 | 55.15 | 1.701 | 17.799 |
| 300 | 1.445 | 17.65 | 22.51 | 22.51 | 56.36 | 1.980 | 19.241 |
| 350 | 1.388 | 17.95 | 22.78 | 22.78 | 57.22 | 2.264 | 20.403 |
| 400 | 1.346 | 18.17 | 22.98 | 22.98 | 57.84 | 2.552 | 21.345 |
| 450 | 1.314 | 18.33 | 23.14 | 23.14 | 58.31 | 2.842 | 22.116 |
| 500 | 1.290 | 18.45 | 23.26 | 23.26 | 58.68 | 3.135 | 22.752 |
| 600 | 1.256 | 18.62 | 23.43 | 23.43 | 59.19 | 3.725 | 23.735 |
| 700 | 1.234 | 18.72 | 23.54 | 23.54 | 59.53 | 4.318 | 24.459 |
| 800 | 1.219 | 18.80 | 23.61 | 23.61 | 59.75 | 4.915 | 25.022 |
| 900 | 1.209 | 18.85 | 23.67 | 23.67 | 59.92 | 5.513 | 25.480 |

Under 30 K the mesh is too coarse for the few modes that count. By 1000 K the strain from warming has passed 1.7% in the mean or 3% in one direction, and a theory of first order gives no value.

#### The quasi-harmonic approximation over volume

At each of these volumes the cell's shape and the atoms were relaxed in the static potential, and the phonons were calculated again. Energies are in meV per atom, the static one being measured from the static minimum.

| Change (%) | Volume (Å³/atom) | Static energy | Static pressure (GPa) | Lowest mode (THz) | Mean (THz) | Phonons' free energy at 0 K | 300 K | 600 K | 900 K | In the fit |
| --- | --- | --- | --- | --- | --- | --- | --- | --- | --- | --- |
| −3.5 | 12.826 | 3.35 | 2.408 | 0.25 | 11.255 | 69.82 | 33.72 | −62.74 | −195.32 | no |
| −2.0 | 13.025 | 1.05 | 1.301 | 0.24 | 11.165 | 69.26 | 32.25 | −65.48 | −199.36 | no |
| −1.0 | 13.158 | 0.26 | 0.626 | 0.23 | 11.108 | 68.91 | 31.32 | −67.22 | −201.94 | no |
| 0.0 | 13.291 | 0.00 | 0.000 | 0.19 | 11.054 | 68.57 | 30.37 | −68.99 | −204.56 | no |
| 1.0 | 13.424 | 0.24 | −0.574 | 0.17i | 10.999 | 68.23 | 29.42 | −70.77 | −207.18 | no |
| 2.0 | 13.557 | 0.93 | −1.085 | 0.10i | 10.948 | 67.92 | 28.42 | −72.66 | −209.97 | no |
| 3.5 | 13.756 | 2.71 | −1.755 | 0.19 | 10.887 | 67.54 | 27.35 | −74.68 | −212.98 | no |
| 5.0 | 13.956 | 5.21 | −2.233 | 0.19 | 10.842 | 67.26 | 26.47 | −76.33 | −215.42 | no |
| 7.0 | 14.221 | 9.28 | −2.625 | 0.17 | 10.802 | 67.01 | 25.73 | −77.72 | −217.47 | no |
| 9.5 | 14.554 | 15.22 | −3.106 | 0.19 | 10.746 | 66.67 | 24.72 | −79.60 | −220.25 | no |

Modes that are imaginary or under 0.1 THz are left out of the sums, and take their entropy with them. So the fit uses the longest run of volumes round the static one in which a real lowest mode keeps a third of its frequency, the share that is left out changes by under 0.05%, the cell relaxed, and the results lie on smooth curves.

Fewer than five volumes remain, or the least free energy lies outside them even at 0 K, so this route gives no value.

#### Error bars

The first-order calculation was repeated with a supercell of 1344 atoms, a mesh of 6×4×4 and strains of ±1.0%. Its lowest mode is 0.15i THz. At 300 K the two runs give the following.

| Run | α along a (10⁻⁶/K) | along b | along c | α volume | γ = αBV/Cv | Static B (GPa) | Cp (J/(K mol of atoms)) | Entropy (J/(K mol of atoms)) |
| --- | --- | --- | --- | --- | --- | --- | --- | --- |
| Main | 17.65 | 22.51 | 22.51 | 56.36 | 1.45 | 60.07 | 19.24 | 24.10 |
| Repeated | 16.36 | 22.81 | 22.81 | 56.15 | 1.44 | 60.00 | 19.23 | 24.10 |

| Value | Source | Arithmetic | Change |
| --- | --- | --- | --- |
| Volume expansion, first order (10⁻⁶/K) | supercell, mesh and strain | 56.15 − 56.36 | −0.21 |
| Grüneisen parameter, αBV/Cv | supercell, mesh and strain | 1.44 − 1.45 | −0.01 |
| Cp (J/(K mol of atoms)) | supercell, mesh and strain | 19.23 − 19.24 | −0.01 |
| Cp (J/(K mol of atoms)) | the expansion's bar | 2 × 0.21/56.36 × 0.49, which is Cp − Cv | 0.00 |
| Vibrational entropy (J/(K mol of atoms)) | supercell, mesh and strain | 24.10 − 24.10 | 0.00 |
| Static bulk modulus (GPa) | supercell, mesh and strain | 60.00 − 60.07 | −0.07 |

A value's bar is the root of the sum of the squares of its changes, and at least one in the last place that is printed.

### The polymorph's values

| At 300 K | Value | Error bar | The bar covers | Spread among orderings |
| --- | --- | --- | --- | --- |
| Volume expansion, first order (10⁻⁶/K) | 54.8 | ±3.1 | supercell, mesh and strain; the two theories (for some orderings) | 0.6 |
| Grüneisen parameter, αBV/Cv | 1.46 | ±0.08 | supercell, mesh and strain; the two theories (for some orderings) | 0.01 |
| Cp (J/(K mol of atoms)) | 19.23 | ±0.08 | supercell, mesh and strain; the expansion's bar | 0.00 |
| Vibrational entropy (J/(K mol of atoms)) | 23.92 | ±0.01 | supercell, mesh and strain | 0.07 |
| Static bulk modulus (GPa) | 62.0 | ±0.1 | supercell, mesh and strain | 0.7 |
| Cp (J/(g K)) | 0.481 | ±0.002 | supercell, mesh and strain; the expansion's bar | 0.000 |
| Debye temperature of the hot limit, from the mean square frequency (K) | 885 | not calculated | nothing | 0 |

The linear expansion of ordering F2-1 at 300 K, to first order and in 10⁻⁶/K, is:

| Run | Along a | Along b | Along c | Least principal value | Middle | Greatest |
| --- | --- | --- | --- | --- | --- | --- |
| Main | 9.2 | 8.1 | 37.2 | 1.9 | 10.8 | 41.9 |
| Repeated with other settings | 10.7 | 12.1 | 29.9 | 3.2 | 14.1 | 33.8 |

As a test, six supercells were drawn from the harmonic phonons' own distribution of displacements, with zero-point motion. This is the rms force that the harmonic constants miss in them, as a share of the whole, at the first of 100, 300 and 600 K where it passes 40%. The test's supercell is smaller than the phonons', and has harmonic constants of its own. A large share need not shift an element's mean frequency much.

| T (K) | All atoms of ordering F2-1 | O | Cr | Ag | Ce |
| --- | --- | --- | --- | --- | --- |
| 300 | 26% | 28% | 22% | 47% | 32% |

| T (K) | All atoms of ordering F2-3 | O | Cr | Ag | Ce |
| --- | --- | --- | --- | --- | --- |
| 300 | 29% | 32% | 24% | 48% | 32% |
| 600 | 44% | 49% | 34% | 65% | 49% |

Each error bar is the weighted mean of the orderings' own. No bar covers anharmonicity beyond the quasi-harmonic level or the functional's error. For ordering F2-3 the route over volume gave too little to compare with, so the expansion's bar lacks the two theories' difference, which may be its largest part. The potential has no spins, so magnetic order, its heat capacity and its coupling to the lattice are left out. With the force constants interpolated between the supercell's own wave vectors, ordering F2-3 has imaginary modes down to 0.16i THz, which are left out of any sum that meets them. At q = (0, 1/2, 1/2) in the conventional cell's reciprocal axes, interpolation gives 0.16i THz, and a supercell that holds that wave vector gives 0.12i THz. So the potential has a weak instability there, and values that hang on the lowest modes are unsure. For Ag in ordering F2-1 47% of the rms force isn't harmonic at 300 K, so that element's motion is rough from there. In ordering F2-3 44% of the rms force at 600 K isn't harmonic, so its values at that temperature and above are rough. For Ag in ordering F2-3 48% of the rms force isn't harmonic at 300 K, so that element's motion is rough from there. No separate long-range electric term is added to the phonons, so the splitting of longitudinal from transverse optical modes is missing at Γ and rough near it. Values above room temperature assume that the phase survives.

## Thermal conductivity of the lattice of polymorph F2

The phonons here are calculated in the learned interatomic potential that was used for the structure search.

Phonons carry heat in two ways. Each mode travels as a particle until it is scattered, which gives κ = Σ c·v·v·τ/V from its heat capacity c, group velocity v and lifetime τ. Where branches lie closer together than their widths, heat also passes between them like a wave. That second part, the coherence, comes from the terms of the Green–Kubo formula that join two different branches at one wave vector, each weighted by a Lorentzian of their difference in frequency with the sum of their widths. It is negligible in simple crystals, but its share grows with temperature, and it can dominate in large or soft cells. Both need the modes' widths, and so the cubic part of the energy.

Polymorph F2 is an ensemble of orderings. The values are for ordering F2-1 (P-1, 48 atoms) and ordering F2-3 (P1, 48 atoms), which stand for 88% and 11% of its weight at 300 K, each for itself and for any uncalculated orderings that are assigned to it. Its values are their averages with those weights, scaled to add up to one, at every temperature, and a spread is their weighted standard deviation. Each is a periodic ordering, so disorder within a crystal isn't included.

### Ordering F2-1

The structure (48 atoms in the primitive cell) is at rest in the potential, and its harmonic constants come from a supercell of 3264 atoms.

#### How anharmonic it is

Six supercells were drawn at each temperature from the harmonic phonons' own distribution of displacements, with zero-point motion and without modes under 0.3 THz. The measure is the rms of the force that the harmonic constants miss, over the rms of the whole force. The test's supercell is smaller than the phonons', and has harmonic constants of its own. Perturbation theory is taken here to be rough where that passes 0.4.

| T (K) | All atoms | O | Cr | Ag | Ce |
| --- | --- | --- | --- | --- | --- |
| 100 | 0.179 | 0.185 | 0.170 | 0.292 | 0.206 |
| 300 | 0.258 | 0.285 | 0.216 | 0.466 | 0.324 |
| 600 | 0.383 | 0.425 | 0.304 | 0.670 | 0.383 |

#### Third-order force constants

Each atom of the primitive cell was moved by ±0.03 Å along each axis, together with each atom within 5.25 Å of it, in a supercell of 192 atoms. That took 78,336 supercells. From the force F on a third atom, Φ = −[F(+,+) − F(+,−) − F(−,+) + F(−,−)]/(4h²), where h is the step. The constants were kept for the 47,556 ordered sets of three atoms, the first in the primitive cell, that all lie within that range of one another. They should not depend on the order of the three, and averaging over the orders changed them by 0.34%. They should also sum to zero over any one atom, since moving the whole crystal costs nothing. The cut-off breaks that rule slightly, and restoring it changed them by 0.56%.

#### Widths

A mode decays into two others, or merges with one, at a rate given by the golden rule, and its width is that rate over 2π. The sum runs over a mesh of 96 wave vectors, of which 52 are distinct, with tetrahedra for the conservation of energy. Natural isotopes add a width that doesn't depend on temperature. Widths here are full widths in THz, and a lifetime is τ = 1/(2π × width). These are the optical modes at Γ. The rule fails for a mode that is wider than its frequency, and overstates the isotopes' width in a flat branch. No separate long-range electric term is added to the phonons, so the splitting of longitudinal from transverse optical modes is missing at Γ and rough near it.

| Mode | THz | Width at 100 K | 300 K | 600 K | From isotopes | Lifetime at 300 K (ps) |
| --- | --- | --- | --- | --- | --- | --- |
| 4 | 1.32 | 0.0397 | 0.1378 | 0.2805 | 0.0000 | 1.15 |
| 5 | 1.63 | 0.0393 | 0.1351 | 0.2742 | 0.0005 | 1.17 |
| 6 | 1.66 | 0.0290 | 0.1000 | 0.2031 | 0.0007 | 1.58 |
| 7 | 1.75 | 0.0331 | 0.1149 | 0.2336 | 0.0007 | 1.38 |
| 8 | 1.77 | 0.0326 | 0.1131 | 0.2297 | 0.0004 | 1.40 |
| 9 | 1.83 | 0.0384 | 0.1325 | 0.2692 | 0.0009 | 1.19 |
| 10 | 1.90 | 0.0283 | 0.0972 | 0.1973 | 0.0003 | 1.63 |
| 11 | 1.94 | 0.0380 | 0.1325 | 0.2694 | 0.0007 | 1.19 |
| 12 | 1.97 | 0.0218 | 0.0766 | 0.1559 | 0.0008 | 2.06 |
| 13 | 2.03 | 0.0315 | 0.1095 | 0.2227 | 0.0005 | 1.45 |
| 14 | 2.21 | 0.0375 | 0.1373 | 0.2809 | 0.0001 | 1.16 |
| 15 | 2.33 | 0.0365 | 0.1266 | 0.2573 | 0.0003 | 1.25 |
| 16 | 2.34 | 0.0471 | 0.1679 | 0.3425 | 0.0001 | 0.948 |
| 17 | 2.39 | 0.0308 | 0.1086 | 0.2210 | 0.0002 | 1.46 |
| 18 | 2.45 | 0.0372 | 0.1297 | 0.2640 | 0.0004 | 1.22 |
| 19 | 2.46 | 0.0332 | 0.1180 | 0.2408 | 0.0001 | 1.35 |
| 20 | 2.50 | 0.0471 | 0.1588 | 0.3218 | 0.0004 | 1.000 |
| 21 | 2.71 | 0.0495 | 0.1710 | 0.3477 | 0.0001 | 0.930 |
| 22 | 2.74 | 0.0443 | 0.1481 | 0.3001 | 0.0001 | 1.07 |
| 23 | 2.88 | 0.0902 | 0.2978 | 0.6023 | 0.0001 | 0.534 |
| 24 | 2.96 | 0.0536 | 0.1805 | 0.3659 | 0.0001 | 0.881 |
| 25 | 3.06 | 0.0473 | 0.1560 | 0.3157 | 0.0001 | 1.02 |
| 26 | 3.08 | 0.0790 | 0.2641 | 0.5354 | 0.0001 | 0.602 |
| 27 | 3.19 | 0.1034 | 0.3262 | 0.6567 | 0.0001 | 0.488 |
| 28 | 3.21 | 0.0740 | 0.2460 | 0.4992 | 0.0001 | 0.647 |
| 29 | 3.27 | 0.0601 | 0.2022 | 0.4102 | 0.0002 | 0.786 |
| 30 | 3.38 | 0.0423 | 0.1481 | 0.3020 | 0.0001 | 1.07 |
| 31 | 3.53 | 0.0804 | 0.2549 | 0.5138 | 0.0001 | 0.624 |
| 32 | 3.55 | 0.0728 | 0.2359 | 0.4768 | 0.0002 | 0.674 |
| 33 | 3.56 | 0.0612 | 0.1978 | 0.3998 | 0.0002 | 0.804 |
| 34 | 3.64 | 0.1009 | 0.3166 | 0.6374 | 0.0001 | 0.503 |
| 35 | 3.70 | 0.0505 | 0.1642 | 0.3321 | 0.0001 | 0.969 |
| 36 | 3.89 | 0.0772 | 0.2482 | 0.5018 | 0.0003 | 0.640 |
| 37 | 3.99 | 0.0775 | 0.2442 | 0.4924 | 0.0002 | 0.651 |
| 38 | 4.04 | 0.1012 | 0.3257 | 0.6594 | 0.0003 | 0.488 |
| 39 | 4.04 | 0.0846 | 0.2645 | 0.5328 | 0.0002 | 0.601 |
| 40 | 4.19 | 0.0611 | 0.2008 | 0.4074 | 0.0001 | 0.792 |
| 41 | 4.21 | 0.0690 | 0.2179 | 0.4399 | 0.0002 | 0.730 |
| 42 | 4.28 | 0.0880 | 0.2801 | 0.5657 | 0.0003 | 0.568 |
| 43 | 4.29 | 0.0925 | 0.2932 | 0.5923 | 0.0002 | 0.542 |
| 44 | 4.34 | 0.0673 | 0.2230 | 0.4533 | 0.0002 | 0.713 |
| 45 | 4.44 | 0.0974 | 0.2977 | 0.5987 | 0.0002 | 0.534 |
| 46 | 4.64 | 0.0637 | 0.2151 | 0.4384 | 0.0002 | 0.739 |
| 47 | 4.95 | 0.1032 | 0.3183 | 0.6419 | 0.0003 | 0.500 |
| 48 | 5.03 | 0.1049 | 0.3489 | 0.7106 | 0.0003 | 0.456 |
| 49 | 5.03 | 0.0903 | 0.2978 | 0.6062 | 0.0003 | 0.534 |
| 50 | 5.11 | 0.1184 | 0.3788 | 0.7680 | 0.0003 | 0.420 |
| 51 | 5.13 | 0.1018 | 0.3215 | 0.6512 | 0.0004 | 0.494 |
| 52 | 5.15 | 0.1024 | 0.3251 | 0.6583 | 0.0004 | 0.489 |
| 53 | 5.16 | 0.0978 | 0.2998 | 0.6040 | 0.0003 | 0.530 |
| 54 | 5.25 | 0.0638 | 0.2022 | 0.4100 | 0.0004 | 0.785 |
| 55 | 5.41 | 0.0803 | 0.2681 | 0.5478 | 0.0007 | 0.592 |
| 56 | 5.42 | 0.0806 | 0.2604 | 0.5286 | 0.0006 | 0.610 |
| 57 | 5.53 | 0.0783 | 0.2415 | 0.4876 | 0.0004 | 0.658 |
| 58 | 5.60 | 0.1106 | 0.3397 | 0.6861 | 0.0002 | 0.468 |
| 59 | 5.68 | 0.1046 | 0.3274 | 0.6635 | 0.0005 | 0.485 |
| 60 | 5.79 | 0.0767 | 0.2438 | 0.4952 | 0.0007 | 0.651 |
| 61 | 5.99 | 0.1081 | 0.3629 | 0.7432 | 0.0006 | 0.438 |
| 62 | 6.06 | 0.0901 | 0.2948 | 0.6015 | 0.0003 | 0.539 |
| 63 | 6.09 | 0.0820 | 0.2543 | 0.5148 | 0.0002 | 0.625 |
| 64 | 6.34 | 0.0868 | 0.2786 | 0.5680 | 0.0007 | 0.570 |
| 65 | 6.52 | 0.1262 | 0.3906 | 0.7925 | 0.0006 | 0.407 |
| 66 | 6.56 | 0.1188 | 0.3789 | 0.7725 | 0.0012 | 0.419 |
| 67 | 6.63 | 0.1140 | 0.3674 | 0.7504 | 0.0013 | 0.432 |
| 68 | 6.66 | 0.1134 | 0.3989 | 0.8260 | 0.0005 | 0.399 |
| 69 | 6.85 | 0.1713 | 0.5300 | 1.0767 | 0.0002 | 0.300 |
| 70 | 6.90 | 0.1599 | 0.5310 | 1.0927 | 0.0009 | 0.299 |
| 71 | 7.00 | 0.1449 | 0.4407 | 0.8918 | 0.0007 | 0.361 |
| 72 | 7.23 | 0.1537 | 0.4662 | 0.9439 | 0.0000 | 0.341 |
| 73 | 9.43 | 0.0613 | 0.1606 | 0.3175 | 0.0026 | 0.976 |
| 74 | 9.62 | 0.0766 | 0.1880 | 0.3682 | 0.0029 | 0.834 |
| 75 | 9.80 | 0.0807 | 0.1966 | 0.3850 | 0.0062 | 0.785 |
| 76 | 9.87 | 0.0590 | 0.1491 | 0.2936 | 0.0035 | 1.04 |
| 77 | 9.95 | 0.0846 | 0.2062 | 0.4039 | 0.0004 | 0.770 |
| 78 | 10.13 | 0.0809 | 0.1963 | 0.3844 | 0.0021 | 0.802 |
| 79 | 10.20 | 0.0888 | 0.2137 | 0.4176 | 0.0015 | 0.740 |
| 80 | 10.23 | 0.0613 | 0.1509 | 0.2967 | 0.0027 | 1.04 |
| 81 | 10.26 | 0.0725 | 0.1718 | 0.3352 | 0.0043 | 0.903 |
| 82 | 10.43 | 0.0685 | 0.1645 | 0.3218 | 0.0030 | 0.950 |
| 83 | 10.43 | 0.0950 | 0.2218 | 0.4331 | 0.0021 | 0.711 |
| 84 | 10.51 | 0.0905 | 0.2083 | 0.4043 | 0.0038 | 0.751 |
| 85 | 10.69 | 0.0524 | 0.1236 | 0.2414 | 0.0014 | 1.27 |
| 86 | 10.79 | 0.0899 | 0.2071 | 0.4029 | 0.0012 | 0.764 |
| 87 | 10.81 | 0.0738 | 0.1678 | 0.3252 | 0.0012 | 0.942 |
| 88 | 10.88 | 0.0785 | 0.1799 | 0.3496 | 0.0026 | 0.872 |
| 89 | 10.96 | 0.0840 | 0.1911 | 0.3707 | 0.0026 | 0.821 |
| 90 | 11.02 | 0.1077 | 0.2407 | 0.4654 | 0.0043 | 0.650 |
| 91 | 11.09 | 0.0809 | 0.1806 | 0.3494 | 0.0015 | 0.874 |
| 92 | 11.15 | 0.0879 | 0.1982 | 0.3840 | 0.0023 | 0.794 |
| 93 | 11.27 | 0.0668 | 0.1505 | 0.2916 | 0.0029 | 1.04 |
| 94 | 11.31 | 0.0550 | 0.1261 | 0.2447 | 0.0128 | 1.15 |
| 95 | 11.40 | 0.0770 | 0.1752 | 0.3397 | 0.0019 | 0.898 |
| 96 | 11.47 | 0.0570 | 0.1274 | 0.2469 | 0.0007 | 1.24 |
| 97 | 11.68 | 0.1073 | 0.2347 | 0.4536 | 0.0015 | 0.674 |
| 98 | 11.71 | 0.1055 | 0.2326 | 0.4500 | 0.0001 | 0.684 |
| 99 | 11.73 | 0.0842 | 0.1835 | 0.3538 | 0.0003 | 0.866 |
| 100 | 11.89 | 0.0789 | 0.1714 | 0.3307 | 0.0031 | 0.912 |
| 101 | 12.03 | 0.0427 | 0.0991 | 0.1947 | 0.0134 | 1.41 |
| 102 | 12.07 | 0.0632 | 0.1427 | 0.2807 | 0.0058 | 1.07 |
| 103 | 12.20 | 0.0691 | 0.1525 | 0.2972 | 0.0059 | 1.00 |
| 104 | 12.27 | 0.0731 | 0.1619 | 0.3159 | 0.0044 | 0.957 |
| 105 | 12.87 | 0.0663 | 0.1458 | 0.2832 | 0.0005 | 1.09 |
| 106 | 12.98 | 0.1198 | 0.2495 | 0.4790 | 0.0094 | 0.615 |
| 107 | 13.15 | 0.0740 | 0.1613 | 0.3160 | 0.0072 | 0.944 |
| 108 | 13.22 | 0.0634 | 0.1380 | 0.2693 | 0.0000 | 1.15 |
| 109 | 13.38 | 0.1450 | 0.3011 | 0.5809 | 0.0217 | 0.493 |
| 110 | 13.64 | 0.1317 | 0.2682 | 0.5146 | 0.0003 | 0.593 |
| 111 | 13.70 | 0.1845 | 0.3600 | 0.6836 | 0.0045 | 0.437 |
| 112 | 13.78 | 0.0995 | 0.2065 | 0.3991 | 0.0079 | 0.742 |
| 113 | 23.66 | 0.0512 | 0.1124 | 0.2195 | 0.0613 | 0.916 |
| 114 | 23.75 | 0.0799 | 0.1515 | 0.2853 | 0.0040 | 1.02 |
| 115 | 23.88 | 0.0852 | 0.1763 | 0.3392 | 0.0287 | 0.776 |
| 116 | 24.83 | 0.0432 | 0.1030 | 0.2020 | 0.0308 | 1.19 |
| 117 | 24.91 | 0.0313 | 0.0857 | 0.1721 | 0.0452 | 1.22 |
| 118 | 25.16 | 0.0310 | 0.0788 | 0.1566 | 0.0249 | 1.54 |
| 119 | 25.21 | 0.0353 | 0.0888 | 0.1757 | 0.0075 | 1.65 |
| 120 | 25.67 | 0.0232 | 0.0729 | 0.1486 | 0.0135 | 1.84 |
| 121 | 25.68 | 0.0328 | 0.0893 | 0.1780 | 0.0093 | 1.61 |
| 122 | 25.86 | 0.0409 | 0.1032 | 0.2035 | 0.0839 | 0.851 |
| 123 | 26.03 | 0.0262 | 0.0727 | 0.1452 | 0.0000 | 2.19 |
| 124 | 26.16 | 0.0225 | 0.0686 | 0.1394 | 0.0117 | 1.98 |
| 125 | 26.26 | 0.0203 | 0.0616 | 0.1251 | 0.0373 | 1.61 |
| 126 | 26.32 | 0.0185 | 0.0605 | 0.1242 | 0.0303 | 1.75 |
| 127 | 26.42 | 0.0241 | 0.0741 | 0.1505 | 0.0166 | 1.76 |
| 128 | 26.56 | 0.0267 | 0.0642 | 0.1252 | 0.0258 | 1.77 |
| 129 | 26.66 | 0.0352 | 0.0812 | 0.1570 | 0.0347 | 1.37 |
| 130 | 26.66 | 0.0437 | 0.0932 | 0.1770 | 0.0348 | 1.24 |
| 131 | 26.86 | 0.0355 | 0.0866 | 0.1693 | 0.0078 | 1.69 |
| 132 | 26.92 | 0.0293 | 0.0780 | 0.1539 | 0.0180 | 1.66 |
| 133 | 27.08 | 0.0250 | 0.0641 | 0.1259 | 0.0293 | 1.70 |
| 134 | 27.14 | 0.0311 | 0.0724 | 0.1397 | 0.0340 | 1.49 |
| 135 | 27.40 | 0.0365 | 0.0950 | 0.1854 | 0.0104 | 1.51 |
| 136 | 27.42 | 0.0410 | 0.0943 | 0.1794 | 0.0084 | 1.55 |
| 137 | 27.65 | 0.0618 | 0.1466 | 0.2799 | 0.0010 | 1.08 |
| 138 | 27.78 | 0.0357 | 0.0892 | 0.1725 | 0.0290 | 1.35 |
| 139 | 28.20 | 0.0526 | 0.1221 | 0.2316 | 0.0181 | 1.13 |
| 140 | 28.30 | 0.0395 | 0.0909 | 0.1721 | 0.0176 | 1.47 |
| 141 | 28.69 | 0.0715 | 0.1551 | 0.2893 | 0.0009 | 1.02 |
| 142 | 28.70 | 0.0435 | 0.0963 | 0.1805 | 0.0024 | 1.61 |
| 143 | 28.90 | 0.0395 | 0.0838 | 0.1556 | 0.0486 | 1.20 |
| 144 | 29.33 | 0.0425 | 0.0893 | 0.1653 | 0.0000 | 1.78 |

Over the whole mesh at 300 K, with the branches numbered by frequency and the means weighted by heat capacity:

| Branch | Mean THz | Heat capacity (kJ/(m³ K)) | Mean speed (km/s) | Mean width (THz) | Particle conductivity (mW/(m K)) |
| --- | --- | --- | --- | --- | --- |
| 1 | 0.93 | 21.2 | 1.333 | 0.0654 | 65.9 |
| 2 | 1.10 | 21.2 | 1.348 | 0.0643 | 66.8 |
| 3 | 1.33 | 21.2 | 0.922 | 0.0854 | 39.0 |
| 4 | 1.45 | 21.4 | 0.623 | 0.0920 | 7.2 |
| 5 | 1.56 | 21.4 | 0.487 | 0.0998 | 3.5 |
| 6 | 1.63 | 21.3 | 0.497 | 0.0977 | 4.3 |
| 7 | 1.69 | 21.3 | 0.414 | 0.1072 | 2.5 |
| 8 | 1.76 | 21.3 | 0.445 | 0.1033 | 3.4 |
| 9 | 1.82 | 21.3 | 0.381 | 0.1012 | 2.3 |
| 10 | 1.87 | 21.3 | 0.363 | 0.1109 | 2.2 |
| 11 | 1.92 | 21.3 | 0.293 | 0.1088 | 1.4 |
| 12 | 1.98 | 21.3 | 0.357 | 0.1100 | 1.9 |
| 13 | 2.04 | 21.3 | 0.359 | 0.1132 | 1.8 |
| 14 | 2.10 | 21.3 | 0.469 | 0.1173 | 2.8 |
| 15 | 2.17 | 21.3 | 0.475 | 0.1196 | 2.9 |
| 16 | 2.25 | 21.2 | 0.483 | 0.1249 | 2.8 |
| 17 | 2.32 | 21.2 | 0.494 | 0.1343 | 2.9 |
| 18 | 2.39 | 21.2 | 0.518 | 0.1384 | 2.8 |
| 19 | 2.47 | 21.2 | 0.522 | 0.1506 | 2.7 |
| 20 | 2.55 | 21.2 | 0.491 | 0.1578 | 2.3 |
| 21 | 2.63 | 21.2 | 0.544 | 0.1716 | 2.8 |
| 22 | 2.72 | 21.1 | 0.508 | 0.1752 | 2.4 |
| 23 | 2.79 | 21.1 | 0.432 | 0.1885 | 1.5 |
| 24 | 2.89 | 21.1 | 0.452 | 0.2000 | 1.4 |
| 25 | 2.98 | 21.1 | 0.528 | 0.2072 | 2.1 |
| 26 | 3.06 | 21.0 | 0.482 | 0.2242 | 1.6 |
| 27 | 3.17 | 21.0 | 0.507 | 0.2251 | 1.7 |
| 28 | 3.27 | 21.0 | 0.514 | 0.2383 | 1.8 |
| 29 | 3.35 | 21.0 | 0.524 | 0.2237 | 1.8 |
| 30 | 3.43 | 20.9 | 0.541 | 0.2503 | 1.8 |
| 31 | 3.51 | 20.9 | 0.481 | 0.2586 | 1.2 |
| 32 | 3.58 | 20.9 | 0.434 | 0.2372 | 1.2 |
| 33 | 3.67 | 20.9 | 0.393 | 0.2520 | 0.9 |
| 34 | 3.75 | 20.8 | 0.436 | 0.2552 | 1.0 |
| 35 | 3.81 | 20.8 | 0.432 | 0.2541 | 1.0 |
| 36 | 3.89 | 20.8 | 0.340 | 0.2604 | 0.6 |
| 37 | 3.96 | 20.8 | 0.409 | 0.2597 | 0.9 |
| 38 | 4.04 | 20.7 | 0.450 | 0.2882 | 1.0 |
| 39 | 4.12 | 20.7 | 0.449 | 0.2743 | 1.1 |
| 40 | 4.21 | 20.7 | 0.409 | 0.2777 | 0.9 |
| 41 | 4.29 | 20.6 | 0.414 | 0.2730 | 0.9 |
| 42 | 4.37 | 20.6 | 0.473 | 0.2639 | 1.2 |
| 43 | 4.45 | 20.6 | 0.527 | 0.2633 | 1.5 |
| 44 | 4.53 | 20.6 | 0.513 | 0.2719 | 1.3 |
| 45 | 4.60 | 20.5 | 0.545 | 0.2752 | 1.6 |
| 46 | 4.69 | 20.5 | 0.466 | 0.2716 | 1.1 |
| 47 | 4.82 | 20.4 | 0.408 | 0.3007 | 0.8 |
| 48 | 4.91 | 20.4 | 0.410 | 0.2870 | 0.8 |
| 49 | 4.98 | 20.4 | 0.463 | 0.2871 | 1.0 |
| 50 | 5.06 | 20.3 | 0.366 | 0.2973 | 0.6 |
| 51 | 5.14 | 20.3 | 0.375 | 0.2861 | 0.7 |
| 52 | 5.20 | 20.3 | 0.372 | 0.2862 | 0.7 |
| 53 | 5.26 | 20.2 | 0.350 | 0.2748 | 0.7 |
| 54 | 5.33 | 20.2 | 0.351 | 0.2963 | 0.6 |
| 55 | 5.40 | 20.2 | 0.376 | 0.2897 | 0.7 |
| 56 | 5.49 | 20.1 | 0.376 | 0.2902 | 0.6 |
| 57 | 5.55 | 20.1 | 0.389 | 0.2943 | 0.8 |
| 58 | 5.67 | 20.1 | 0.418 | 0.2894 | 0.9 |
| 59 | 5.77 | 20.0 | 0.368 | 0.2851 | 0.6 |
| 60 | 5.86 | 20.0 | 0.380 | 0.2773 | 0.8 |
| 61 | 5.94 | 19.9 | 0.359 | 0.2839 | 0.7 |
| 62 | 6.02 | 19.9 | 0.395 | 0.2898 | 0.8 |
| 63 | 6.13 | 19.8 | 0.472 | 0.3199 | 1.0 |
| 64 | 6.31 | 19.7 | 0.448 | 0.3504 | 0.8 |
| 65 | 6.45 | 19.7 | 0.328 | 0.3909 | 0.4 |
| 66 | 6.55 | 19.6 | 0.315 | 0.3917 | 0.4 |
| 67 | 6.62 | 19.6 | 0.286 | 0.4127 | 0.3 |
| 68 | 6.70 | 19.5 | 0.288 | 0.4420 | 0.3 |
| 69 | 6.80 | 19.5 | 0.297 | 0.4754 | 0.3 |
| 70 | 6.90 | 19.4 | 0.302 | 0.4821 | 0.3 |
| 71 | 7.00 | 19.4 | 0.334 | 0.4700 | 0.3 |
| 72 | 7.15 | 19.3 | 0.299 | 0.4692 | 0.2 |
| 73 | 9.37 | 17.9 | 0.180 | 0.1568 | 0.3 |
| 74 | 9.62 | 17.7 | 0.175 | 0.1627 | 0.2 |
| 75 | 9.79 | 17.6 | 0.183 | 0.1759 | 0.2 |
| 76 | 9.88 | 17.5 | 0.208 | 0.1680 | 0.3 |
| 77 | 10.02 | 17.4 | 0.319 | 0.1920 | 0.6 |
| 78 | 10.15 | 17.3 | 0.170 | 0.1865 | 0.2 |
| 79 | 10.22 | 17.3 | 0.229 | 0.1898 | 0.3 |
| 80 | 10.28 | 17.2 | 0.250 | 0.1920 | 0.4 |
| 81 | 10.35 | 17.2 | 0.287 | 0.1928 | 0.5 |
| 82 | 10.43 | 17.1 | 0.259 | 0.1987 | 0.4 |
| 83 | 10.50 | 17.1 | 0.245 | 0.1999 | 0.3 |
| 84 | 10.57 | 17.0 | 0.264 | 0.2066 | 0.4 |
| 85 | 10.65 | 16.9 | 0.306 | 0.1833 | 0.6 |
| 86 | 10.73 | 16.9 | 0.259 | 0.1893 | 0.4 |
| 87 | 10.82 | 16.8 | 0.287 | 0.1805 | 0.5 |
| 88 | 10.88 | 16.8 | 0.265 | 0.1886 | 0.4 |
| 89 | 10.95 | 16.7 | 0.228 | 0.1993 | 0.3 |
| 90 | 11.02 | 16.7 | 0.219 | 0.2022 | 0.3 |
| 91 | 11.07 | 16.6 | 0.209 | 0.1883 | 0.3 |
| 92 | 11.15 | 16.6 | 0.276 | 0.1920 | 0.4 |
| 93 | 11.24 | 16.5 | 0.215 | 0.1606 | 0.3 |
| 94 | 11.29 | 16.5 | 0.181 | 0.1582 | 0.2 |
| 95 | 11.35 | 16.4 | 0.181 | 0.1558 | 0.2 |
| 96 | 11.41 | 16.4 | 0.227 | 0.1622 | 0.4 |
| 97 | 11.56 | 16.3 | 0.195 | 0.2126 | 0.2 |
| 98 | 11.63 | 16.2 | 0.258 | 0.2361 | 0.3 |
| 99 | 11.80 | 16.1 | 0.334 | 0.1875 | 0.6 |
| 100 | 11.86 | 16.0 | 0.212 | 0.2039 | 0.2 |
| 101 | 12.02 | 15.9 | 0.145 | 0.1320 | 0.2 |
| 102 | 12.09 | 15.9 | 0.205 | 0.1338 | 0.3 |
| 103 | 12.22 | 15.8 | 0.247 | 0.1577 | 0.4 |
| 104 | 12.37 | 15.7 | 0.268 | 0.1606 | 0.5 |
| 105 | 12.82 | 15.3 | 0.161 | 0.1876 | 0.1 |
| 106 | 13.01 | 15.1 | 0.242 | 0.2244 | 0.3 |
| 107 | 13.17 | 15.0 | 0.156 | 0.1582 | 0.1 |
| 108 | 13.28 | 14.9 | 0.171 | 0.1667 | 0.2 |
| 109 | 13.39 | 14.8 | 0.153 | 0.2906 | 0.1 |
| 110 | 13.55 | 14.7 | 0.312 | 0.3074 | 0.3 |
| 111 | 13.73 | 14.6 | 0.205 | 0.3392 | 0.1 |
| 112 | 13.84 | 14.5 | 0.305 | 0.2562 | 0.3 |
| 113 | 23.65 | 7.3 | 0.327 | 0.1605 | 0.3 |
| 114 | 23.91 | 7.2 | 0.477 | 0.1774 | 0.7 |
| 115 | 24.12 | 7.0 | 0.544 | 0.1858 | 0.9 |
| 116 | 24.82 | 6.6 | 0.351 | 0.1322 | 0.4 |
| 117 | 24.95 | 6.6 | 0.294 | 0.1349 | 0.3 |
| 118 | 25.20 | 6.4 | 0.551 | 0.0961 | 1.4 |
| 119 | 25.39 | 6.3 | 0.357 | 0.1097 | 0.6 |
| 120 | 25.63 | 6.2 | 0.133 | 0.1228 | 0.1 |
| 121 | 25.71 | 6.1 | 0.158 | 0.1030 | 0.1 |
| 122 | 25.88 | 6.1 | 0.175 | 0.1410 | 0.1 |
| 123 | 26.11 | 5.9 | 0.180 | 0.0962 | 0.1 |
| 124 | 26.23 | 5.9 | 0.252 | 0.0865 | 0.4 |
| 125 | 26.32 | 5.8 | 0.262 | 0.0929 | 0.3 |
| 126 | 26.39 | 5.8 | 0.337 | 0.0867 | 0.6 |
| 127 | 26.51 | 5.7 | 0.335 | 0.0972 | 0.6 |
| 128 | 26.59 | 5.7 | 0.293 | 0.1027 | 0.3 |
| 129 | 26.66 | 5.6 | 0.287 | 0.1005 | 0.4 |
| 130 | 26.75 | 5.6 | 0.419 | 0.0965 | 0.8 |
| 131 | 26.92 | 5.5 | 0.386 | 0.0896 | 0.6 |
| 132 | 27.03 | 5.5 | 0.320 | 0.0985 | 0.4 |
| 133 | 27.11 | 5.4 | 0.349 | 0.1010 | 0.4 |
| 134 | 27.21 | 5.4 | 0.458 | 0.1042 | 0.8 |
| 135 | 27.34 | 5.3 | 0.522 | 0.1029 | 0.9 |
| 136 | 27.51 | 5.2 | 0.733 | 0.1149 | 1.6 |
| 137 | 27.76 | 5.1 | 0.501 | 0.1236 | 0.7 |
| 138 | 27.95 | 5.0 | 0.627 | 0.1207 | 1.1 |
| 139 | 28.15 | 4.9 | 0.528 | 0.1202 | 0.7 |
| 140 | 28.36 | 4.8 | 0.594 | 0.1206 | 0.9 |
| 141 | 28.54 | 4.8 | 0.440 | 0.1415 | 0.5 |
| 142 | 28.84 | 4.6 | 0.447 | 0.1227 | 0.5 |
| 143 | 29.05 | 4.5 | 0.495 | 0.1401 | 0.6 |
| 144 | 29.48 | 4.4 | 0.350 | 0.1407 | 0.2 |

The heat capacity comes to 2.32 MJ/(m³ K), and the last column to 0.305 W/(m K). The mean mode moves at 0.39 km/s and has a width of 0.22 THz, against a mean spacing between branches of 29.59/144 = 0.21 THz. Weighted by the particle conductivity, the median speed is 1.49 km/s, the median lifetime 2.4 ps and the median mean free path 3.3 nm.

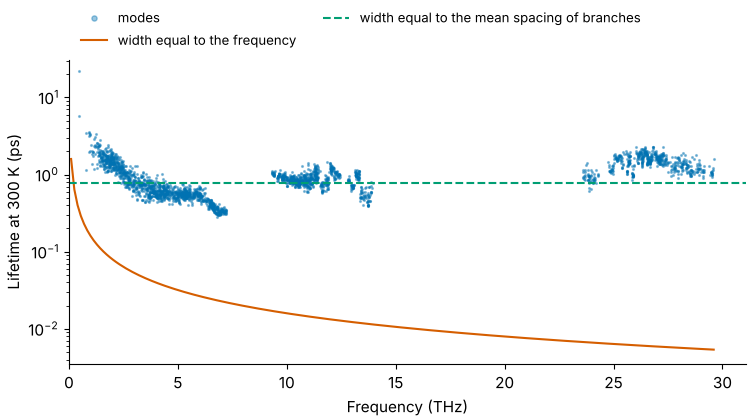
The lifetimes at 300 K of 2,500 modes of ordering F2-1, picked at random from the mesh's distinct wave vectors. Modes below the dashed line overlap their neighbours, as do some above it where branches crowd. Below the solid line a mode would hardly oscillate, and none of those drawn lies there.

#### The conductivity

Conductivities are in W/(m K). x, y and z are the Cartesian axes in which the conventional cell's unit vectors are a = (1.000, 0.000, 0.000), b = (−0.403, 0.915, 0.000), c = (−0.402, −0.256, 0.879).

| T (K) | xx | yy | zz | yz | xz | xy | Mean as particles | Mean between branches | Mean in total | Width ÷ frequency, capped at 100%, mean by heat capacity |
| --- | --- | --- | --- | --- | --- | --- | --- | --- | --- | --- |
| 50 | 2.367 | 2.142 | 2.096 | 0.125 | 0.103 | −0.184 | 2.097 | 0.104 | 2.202 | 0.8% |
| 100 | 1.141 | 1.106 | 1.107 | 0.066 | 0.041 | −0.086 | 0.880 | 0.238 | 1.118 | 1.8% |
| 150 | 0.883 | 0.892 | 0.898 | 0.053 | 0.027 | −0.063 | 0.574 | 0.316 | 0.891 | 2.5% |
| 200 | 0.780 | 0.808 | 0.814 | 0.048 | 0.021 | −0.053 | 0.435 | 0.366 | 0.801 | 3.2% |
| 300 | 0.703 | 0.748 | 0.750 | 0.046 | 0.014 | −0.044 | 0.305 | 0.429 | 0.734 | 4.4% |
| 400 | 0.677 | 0.728 | 0.726 | 0.047 | 0.010 | −0.039 | 0.241 | 0.469 | 0.710 | 5.5% |
| 500 | 0.664 | 0.717 | 0.712 | 0.048 | 0.007 | −0.036 | 0.201 | 0.497 | 0.697 | 6.7% |
| 600 | 0.656 | 0.709 | 0.702 | 0.048 | 0.005 | −0.034 | 0.172 | 0.517 | 0.689 | 7.8% |
| 750 | 0.649 | 0.700 | 0.691 | 0.047 | 0.002 | −0.031 | 0.141 | 0.539 | 0.680 | 9.5% |
| 900 | 0.646 | 0.694 | 0.683 | 0.046 | 0.000 | −0.029 | 0.120 | 0.555 | 0.674 | 11.3% |

At 300 K the principal values are 0.660, 0.741 and 0.801, and the terms between branches give 58% of the mean. From 300 to 600 K the mean goes as T to the power −0.09, where particles with a classical heat capacity would give −1. The value at 50 K hangs on few modes, and is the least sure.

With the heat capacity C, the mean conductivity gives the diffusivity κ/C, which sets how fast a change of temperature spreads, and the effusivity √(κC), which sets how much heat a surface takes up.

| T (K) | κ (W/(m K)) | C (MJ/(m³ K)) | Diffusivity (mm²/s) | Effusivity (W √s/(m² K)) |
| --- | --- | --- | --- | --- |
| 100 | 1.12 | 1.25 | 0.896 | 1180 |
| 300 | 0.734 | 2.32 | 0.316 | 1310 |
| 600 | 0.689 | 2.81 | 0.245 | 1390 |

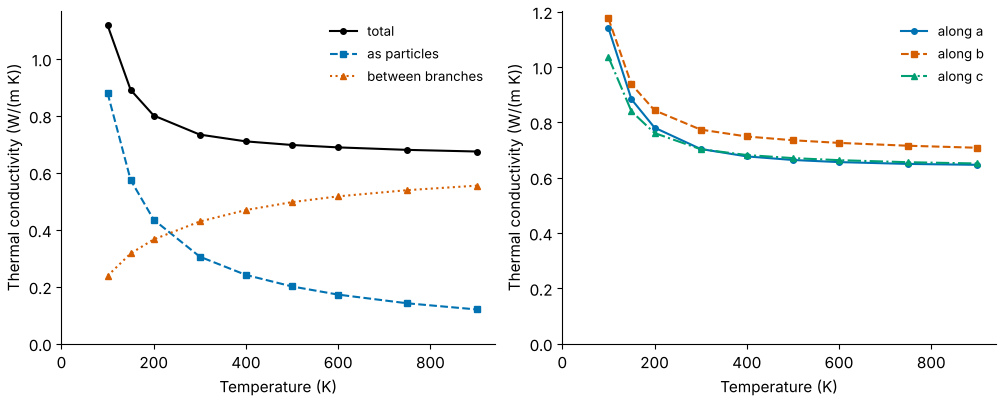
The lattice's thermal conductivity of ordering F2-1, from the first run (on a mesh, with Lorentzian lines), as the mean over directions with its two parts (left), and in total along the conventional cell's axes (right).

#### Which phonons carry it

| Frequency (THz) | Particle conductivity at 300 K (mW/(m K)) |
| --- | --- |
| 0.00 to 1.48 | 178.0 |
| 1.48 to 2.96 | 52.0 |
| 2.96 to 4.44 | 22.9 |
| 4.44 to 5.92 | 15.2 |
| 5.92 to 7.40 | 5.5 |
| 7.40 to 8.88 | 0.0 |
| 8.88 to 10.36 | 2.8 |
| 10.36 to 11.84 | 6.8 |
| 11.84 to 13.32 | 2.4 |
| 13.32 to 14.80 | 0.9 |
| 14.80 to 16.28 | 0.0 |
| 16.28 to 17.76 | 0.0 |
| 17.76 to 19.24 | 0.0 |
| 19.24 to 20.72 | 0.0 |
| 20.72 to 22.20 | 0.0 |
| 22.20 to 23.68 | 0.2 |
| 23.68 to 25.16 | 2.8 |
| 25.16 to 26.64 | 4.2 |
| 26.64 to 28.12 | 8.0 |
| 28.12 to 29.60 | 3.3 |

| Mean free path up to (nm) | Share of the particle conductivity |
| --- | --- |
| 0.12 | 0.4% |
| 0.24 | 4.0% |
| 0.48 | 16.5% |
| 0.96 | 30.6% |
| 1.9 | 42.8% |
| 3.9 | 51.3% |
| 7.7 | 62.9% |
| 15 | 92.2% |
| 31 | 96.2% |

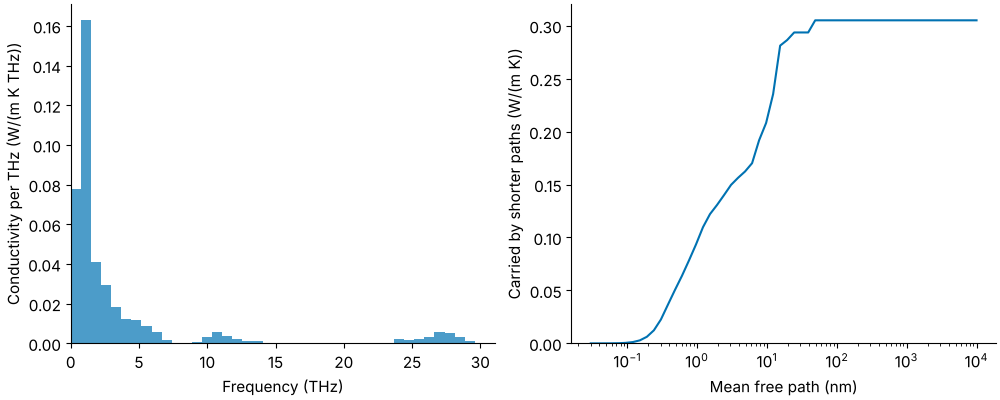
Which phonons of ordering F2-1 carry the particle part of the conductivity at 300 K, by frequency (left) and accumulated over mean free path (right). Half of it comes from under 1.2 THz, and half from paths shorter than 3.3 nm.

Walls a distance L apart add a rate of about v/L to each mode. This is the mean conductivity with them, taking the terms between branches as unchanged, beside that of an isotopically pure crystal.

| T (K) | Large crystal | L = 10 nm | L = 30 nm | L = 100 nm | L = 1,000 nm | No isotopes |
| --- | --- | --- | --- | --- | --- | --- |
| 100 | 1.12 | 0.618 | 0.785 | 0.951 | 1.09 | 1.12 |
| 300 | 0.734 | 0.640 | 0.685 | 0.715 | 0.732 | 0.738 |
| 600 | 0.689 | 0.657 | 0.675 | 0.684 | 0.688 | 0.692 |

#### Convergence

At 300 K, as means over directions in W/(m K):

| Run | Wave vectors | Range of the constants (Å) | As particles | Between branches | Total |
| --- | --- | --- | --- | --- | --- |
| Main | 96 | 5.25 | 0.305 | 0.429 | 0.734 |
| Coarser mesh | 36 | 5.25 | 0.246 | 0.431 | 0.677 |
| Coarser mesh and shorter range | 36 | 4.31 | 0.238 | 0.430 | 0.668 |

The runs' differences give an error bar on the mean at 300 K. Where the finer mesh gives more, what a mesh misses is taken to go as its spacing.

| Source | Arithmetic | Change (W/(m K)) |
| --- | --- | --- |
| Mesh, carried on to an endless one | (0.734 − 0.677)/(∛(96/36) − 1) | 0.147 |
| Range of the constants | 0.668 − 0.677 | −0.009 |

The root of the sum of their squares is 0.147 W/(m K).

A finite mesh misses the longest sound waves, and relaxation times treat collisions that keep the crystal momentum as if they resisted the flow. Both tend to make the value too low, and leaving out four-phonon scattering and defects makes it too high.

### Ordering F2-3

The structure (48 atoms in the primitive cell) is at rest in the potential, and its harmonic constants come from a supercell of 3264 atoms.

#### How anharmonic it is

Six supercells were drawn at each temperature from the harmonic phonons' own distribution of displacements, with zero-point motion and without modes under 0.3 THz. The measure is the rms of the force that the harmonic constants miss, over the rms of the whole force. The test's supercell is smaller than the phonons', and has harmonic constants of its own. Perturbation theory is taken here to be rough where that passes 0.4.

| T (K) | All atoms | O | Cr | Ag | Ce |
| --- | --- | --- | --- | --- | --- |
| 100 | 0.191 | 0.198 | 0.183 | 0.309 | 0.207 |
| 300 | 0.290 | 0.319 | 0.244 | 0.481 | 0.325 |
| 600 | 0.438 | 0.490 | 0.344 | 0.650 | 0.494 |

#### Third-order force constants

Each atom of the primitive cell was moved by ±0.03 Å along each axis, together with each atom within 5.13 Å of it, in a supercell of 192 atoms. That took 74,160 supercells. From the force F on a third atom, Φ = −[F(+,+) − F(+,−) − F(−,+) + F(−,−)]/(4h²), where h is the step. The constants were kept for the 42,600 ordered sets of three atoms, the first in the primitive cell, that all lie within that range of one another. They should not depend on the order of the three, and averaging over the orders changed them by 0.25%. They should also sum to zero over any one atom, since moving the whole crystal costs nothing. The cut-off breaks that rule slightly, and restoring it changed them by 0.57%.

#### Widths

A mode decays into two others, or merges with one, at a rate given by the golden rule, and its width is that rate over 2π. The sum runs over a mesh of 108 wave vectors, of which 40 are distinct, with tetrahedra for the conservation of energy. Natural isotopes add a width that doesn't depend on temperature. Widths here are full widths in THz, and a lifetime is τ = 1/(2π × width). These are the optical modes at Γ. The rule fails for a mode that is wider than its frequency, and overstates the isotopes' width in a flat branch. No separate long-range electric term is added to the phonons, so the splitting of longitudinal from transverse optical modes is missing at Γ and rough near it.

| Mode | THz | Width at 100 K | 300 K | 600 K | From isotopes | Lifetime at 300 K (ps) |
| --- | --- | --- | --- | --- | --- | --- |
| 4 | 1.37 | 0.0561 | 0.1857 | 0.3758 | 0.0000 | 0.857 |
| 5 | 1.47 | 0.0723 | 0.2317 | 0.4673 | 0.0000 | 0.687 |
| 6 | 1.65 | 0.0609 | 0.2008 | 0.4064 | 0.0002 | 0.792 |
| 7 | 1.68 | 0.0532 | 0.1747 | 0.3530 | 0.0003 | 0.909 |
| 8 | 1.76 | 0.0565 | 0.1885 | 0.3815 | 0.0002 | 0.843 |
| 9 | 1.80 | 0.0620 | 0.2044 | 0.4133 | 0.0003 | 0.778 |
| 10 | 1.87 | 0.0479 | 0.1615 | 0.3275 | 0.0006 | 0.982 |
| 11 | 1.91 | 0.0386 | 0.1291 | 0.2613 | 0.0006 | 1.23 |
| 12 | 1.92 | 0.0338 | 0.1129 | 0.2287 | 0.0007 | 1.40 |
| 13 | 2.05 | 0.0402 | 0.1383 | 0.2808 | 0.0003 | 1.15 |
| 14 | 2.09 | 0.0663 | 0.2214 | 0.4489 | 0.0002 | 0.718 |
| 15 | 2.13 | 0.0938 | 0.3017 | 0.6087 | 0.0003 | 0.527 |
| 16 | 2.19 | 0.0586 | 0.1948 | 0.3942 | 0.0003 | 0.816 |
| 17 | 2.28 | 0.0553 | 0.1819 | 0.3679 | 0.0003 | 0.873 |
| 18 | 2.34 | 0.0624 | 0.2059 | 0.4167 | 0.0009 | 0.769 |
| 19 | 2.39 | 0.0754 | 0.2489 | 0.5031 | 0.0002 | 0.639 |
| 20 | 2.49 | 0.0642 | 0.2129 | 0.4308 | 0.0002 | 0.747 |
| 21 | 2.51 | 0.0675 | 0.2249 | 0.4553 | 0.0003 | 0.707 |
| 22 | 2.61 | 0.0764 | 0.2494 | 0.5036 | 0.0002 | 0.638 |
| 23 | 2.86 | 0.0816 | 0.2600 | 0.5240 | 0.0001 | 0.612 |
| 24 | 3.00 | 0.0754 | 0.2438 | 0.4923 | 0.0001 | 0.653 |
| 25 | 3.07 | 0.0746 | 0.2416 | 0.4879 | 0.0001 | 0.658 |
| 26 | 3.14 | 0.0998 | 0.3188 | 0.6427 | 0.0002 | 0.499 |
| 27 | 3.15 | 0.0908 | 0.2985 | 0.6035 | 0.0001 | 0.533 |
| 28 | 3.18 | 0.1132 | 0.3599 | 0.7255 | 0.0001 | 0.442 |
| 29 | 3.20 | 0.0959 | 0.3017 | 0.6070 | 0.0001 | 0.527 |
| 30 | 3.29 | 0.0899 | 0.2853 | 0.5749 | 0.0001 | 0.558 |
| 31 | 3.41 | 0.0926 | 0.3025 | 0.6117 | 0.0001 | 0.526 |
| 32 | 3.51 | 0.1186 | 0.3698 | 0.7438 | 0.0001 | 0.430 |
| 33 | 3.58 | 0.0669 | 0.2156 | 0.4355 | 0.0002 | 0.737 |
| 34 | 3.65 | 0.0695 | 0.2227 | 0.4497 | 0.0002 | 0.714 |
| 35 | 3.77 | 0.0882 | 0.2778 | 0.5598 | 0.0002 | 0.573 |
| 36 | 3.82 | 0.1035 | 0.3275 | 0.6608 | 0.0001 | 0.486 |
| 37 | 3.94 | 0.0979 | 0.3125 | 0.6306 | 0.0001 | 0.509 |
| 38 | 4.01 | 0.1313 | 0.4026 | 0.8084 | 0.0002 | 0.395 |
| 39 | 4.11 | 0.1205 | 0.3682 | 0.7395 | 0.0001 | 0.432 |
| 40 | 4.13 | 0.1055 | 0.3300 | 0.6652 | 0.0001 | 0.482 |
| 41 | 4.20 | 0.0868 | 0.2800 | 0.5663 | 0.0001 | 0.568 |
| 42 | 4.21 | 0.1177 | 0.3632 | 0.7309 | 0.0001 | 0.438 |
| 43 | 4.30 | 0.1121 | 0.3441 | 0.6919 | 0.0002 | 0.462 |
| 44 | 4.46 | 0.1458 | 0.4618 | 0.9333 | 0.0003 | 0.344 |
| 45 | 4.60 | 0.0961 | 0.3079 | 0.6226 | 0.0002 | 0.516 |
| 46 | 4.61 | 0.1201 | 0.3795 | 0.7663 | 0.0002 | 0.419 |
| 47 | 4.78 | 0.0946 | 0.2971 | 0.6000 | 0.0003 | 0.535 |
| 48 | 4.88 | 0.1101 | 0.3425 | 0.6906 | 0.0003 | 0.464 |
| 49 | 4.92 | 0.1055 | 0.3324 | 0.6722 | 0.0004 | 0.478 |
| 50 | 4.98 | 0.1183 | 0.3744 | 0.7565 | 0.0004 | 0.425 |
| 51 | 4.98 | 0.1333 | 0.4178 | 0.8433 | 0.0004 | 0.381 |
| 52 | 5.05 | 0.1076 | 0.3358 | 0.6779 | 0.0002 | 0.474 |
| 53 | 5.19 | 0.1087 | 0.3516 | 0.7138 | 0.0006 | 0.452 |
| 54 | 5.37 | 0.0960 | 0.3024 | 0.6117 | 0.0003 | 0.526 |
| 55 | 5.42 | 0.1032 | 0.3365 | 0.6841 | 0.0006 | 0.472 |
| 56 | 5.50 | 0.1387 | 0.4498 | 0.9142 | 0.0003 | 0.354 |
| 57 | 5.55 | 0.1661 | 0.5286 | 1.0715 | 0.0007 | 0.301 |
| 58 | 5.70 | 0.1089 | 0.3459 | 0.7011 | 0.0002 | 0.460 |
| 59 | 5.71 | 0.1122 | 0.3676 | 0.7488 | 0.0003 | 0.433 |
| 60 | 5.78 | 0.1001 | 0.3115 | 0.6302 | 0.0004 | 0.510 |
| 61 | 5.84 | 0.1039 | 0.3282 | 0.6646 | 0.0002 | 0.485 |
| 62 | 5.94 | 0.0960 | 0.3014 | 0.6109 | 0.0002 | 0.528 |
| 63 | 6.22 | 0.1545 | 0.4635 | 0.9332 | 0.0003 | 0.343 |
| 64 | 6.32 | 0.1713 | 0.5327 | 1.0787 | 0.0002 | 0.299 |
| 65 | 6.37 | 0.1647 | 0.4848 | 0.9737 | 0.0003 | 0.328 |
| 66 | 6.40 | 0.1313 | 0.4145 | 0.8414 | 0.0003 | 0.384 |
| 67 | 6.57 | 0.1558 | 0.4839 | 0.9804 | 0.0003 | 0.329 |
| 68 | 6.61 | 0.1482 | 0.4548 | 0.9202 | 0.0003 | 0.350 |
| 69 | 6.72 | 0.1267 | 0.4111 | 0.8403 | 0.0002 | 0.387 |
| 70 | 6.93 | 0.1274 | 0.3837 | 0.7742 | 0.0005 | 0.414 |
| 71 | 6.98 | 0.1564 | 0.4678 | 0.9429 | 0.0003 | 0.340 |
| 72 | 7.47 | 0.1530 | 0.4616 | 0.9309 | 0.0000 | 0.345 |
| 73 | 9.55 | 0.0580 | 0.1563 | 0.3111 | 0.0085 | 0.965 |
| 74 | 9.57 | 0.0990 | 0.2529 | 0.4984 | 0.0073 | 0.612 |
| 75 | 9.80 | 0.0676 | 0.1783 | 0.3526 | 0.0000 | 0.893 |
| 76 | 9.98 | 0.0840 | 0.2185 | 0.4318 | 0.0001 | 0.728 |
| 77 | 10.01 | 0.0754 | 0.1939 | 0.3827 | 0.0004 | 0.819 |
| 78 | 10.08 | 0.0874 | 0.2226 | 0.4387 | 0.0026 | 0.707 |
| 79 | 10.16 | 0.0872 | 0.2165 | 0.4255 | 0.0024 | 0.727 |
| 80 | 10.21 | 0.0801 | 0.2061 | 0.4067 | 0.0031 | 0.761 |
| 81 | 10.23 | 0.0648 | 0.1636 | 0.3220 | 0.0018 | 0.962 |
| 82 | 10.35 | 0.0787 | 0.1967 | 0.3863 | 0.0014 | 0.803 |
| 83 | 10.48 | 0.1253 | 0.2904 | 0.5644 | 0.0077 | 0.534 |
| 84 | 10.55 | 0.0849 | 0.2030 | 0.3964 | 0.0011 | 0.780 |
| 85 | 10.62 | 0.0766 | 0.1935 | 0.3810 | 0.0016 | 0.816 |
| 86 | 10.78 | 0.0839 | 0.1971 | 0.3834 | 0.0016 | 0.801 |
| 87 | 10.83 | 0.1164 | 0.2845 | 0.5589 | 0.0021 | 0.555 |
| 88 | 10.89 | 0.0938 | 0.2236 | 0.4376 | 0.0042 | 0.699 |
| 89 | 10.97 | 0.1521 | 0.3482 | 0.6754 | 0.0050 | 0.451 |
| 90 | 11.04 | 0.0851 | 0.1975 | 0.3904 | 0.0092 | 0.770 |
| 91 | 11.09 | 0.0858 | 0.1974 | 0.3845 | 0.0019 | 0.798 |
| 92 | 11.23 | 0.0747 | 0.1762 | 0.3445 | 0.0015 | 0.896 |
| 93 | 11.25 | 0.1009 | 0.2329 | 0.4531 | 0.0026 | 0.676 |
| 94 | 11.27 | 0.0941 | 0.2266 | 0.4453 | 0.0022 | 0.696 |
| 95 | 11.40 | 0.0973 | 0.2247 | 0.4377 | 0.0053 | 0.692 |
| 96 | 11.48 | 0.1262 | 0.3005 | 0.5889 | 0.0016 | 0.527 |
| 97 | 11.58 | 0.1360 | 0.2996 | 0.5770 | 0.0018 | 0.528 |
| 98 | 11.78 | 0.0853 | 0.2012 | 0.3928 | 0.0036 | 0.777 |
| 99 | 11.86 | 0.0965 | 0.2217 | 0.4307 | 0.0013 | 0.714 |
| 100 | 11.93 | 0.0973 | 0.2183 | 0.4225 | 0.0018 | 0.723 |
| 101 | 12.03 | 0.0962 | 0.2345 | 0.4732 | 0.0024 | 0.672 |
| 102 | 12.19 | 0.0939 | 0.2399 | 0.4897 | 0.0094 | 0.638 |
| 103 | 12.36 | 0.0893 | 0.2124 | 0.4156 | 0.0242 | 0.672 |
| 104 | 12.42 | 0.1074 | 0.2526 | 0.4930 | 0.0027 | 0.623 |
| 105 | 12.79 | 0.1094 | 0.2466 | 0.4798 | 0.0313 | 0.573 |
| 106 | 12.82 | 0.0900 | 0.2139 | 0.4185 | 0.0152 | 0.695 |
| 107 | 13.04 | 0.0775 | 0.1801 | 0.3561 | 0.0073 | 0.849 |
| 108 | 13.12 | 0.0546 | 0.1255 | 0.2467 | 0.0015 | 1.25 |
| 109 | 13.31 | 0.0849 | 0.1876 | 0.3660 | 0.0092 | 0.809 |
| 110 | 13.43 | 0.0614 | 0.1378 | 0.2695 | 0.0000 | 1.15 |
| 111 | 13.51 | 0.0693 | 0.1496 | 0.2918 | 0.0000 | 1.06 |
| 112 | 14.03 | 0.1044 | 0.2230 | 0.4319 | 0.0144 | 0.671 |
| 113 | 23.27 | 0.2051 | 0.5521 | 1.0981 | 0.0000 | 0.288 |
| 114 | 23.40 | 0.1472 | 0.3412 | 0.6644 | 0.0390 | 0.419 |
| 115 | 24.08 | 0.2457 | 0.6556 | 1.2977 | 0.0000 | 0.243 |
| 116 | 24.52 | 0.0783 | 0.1669 | 0.3192 | 0.1175 | 0.560 |
| 117 | 24.59 | 0.1012 | 0.2484 | 0.4876 | 0.0000 | 0.641 |
| 118 | 24.73 | 0.1669 | 0.4252 | 0.8312 | 0.0122 | 0.364 |
| 119 | 25.52 | 0.0519 | 0.1462 | 0.2917 | 0.0382 | 0.863 |
| 120 | 25.57 | 0.1005 | 0.2577 | 0.5032 | 0.0167 | 0.580 |
| 121 | 25.72 | 0.0268 | 0.0785 | 0.1579 | 0.0007 | 2.01 |
| 122 | 25.91 | 0.0300 | 0.0886 | 0.1784 | 0.1118 | 0.794 |
| 123 | 26.18 | 0.0402 | 0.1094 | 0.2176 | 0.0006 | 1.45 |
| 124 | 26.28 | 0.0377 | 0.1087 | 0.2188 | 0.0143 | 1.29 |
| 125 | 26.37 | 0.0579 | 0.1535 | 0.3036 | 0.0259 | 0.887 |
| 126 | 26.44 | 0.0305 | 0.0946 | 0.1921 | 0.0708 | 0.962 |
| 127 | 26.46 | 0.0499 | 0.1307 | 0.2571 | 0.0268 | 1.01 |
| 128 | 26.46 | 0.0633 | 0.1474 | 0.2847 | 0.0220 | 0.939 |
| 129 | 26.55 | 0.0387 | 0.1163 | 0.2350 | 0.0427 | 1.00 |
| 130 | 26.69 | 0.0349 | 0.1067 | 0.2158 | 0.0258 | 1.20 |
| 131 | 26.78 | 0.0423 | 0.1233 | 0.2466 | 0.0242 | 1.08 |
| 132 | 26.84 | 0.0393 | 0.1085 | 0.2148 | 0.0148 | 1.29 |
| 133 | 27.05 | 0.1171 | 0.3572 | 0.7195 | 0.0045 | 0.440 |
| 134 | 27.06 | 0.0588 | 0.1715 | 0.3428 | 0.0114 | 0.870 |
| 135 | 27.49 | 0.0701 | 0.1873 | 0.3668 | 0.0236 | 0.754 |
| 136 | 27.63 | 0.0423 | 0.1135 | 0.2229 | 0.0138 | 1.25 |
| 137 | 27.99 | 0.0785 | 0.1935 | 0.3723 | 0.0033 | 0.809 |
| 138 | 28.10 | 0.0385 | 0.0996 | 0.1941 | 0.0139 | 1.40 |
| 139 | 28.17 | 0.0888 | 0.2261 | 0.4382 | 0.0118 | 0.669 |
| 140 | 28.25 | 0.0629 | 0.1505 | 0.2875 | 0.0218 | 0.923 |
| 141 | 28.44 | 0.1032 | 0.2554 | 0.4916 | 0.0118 | 0.596 |
| 142 | 28.60 | 0.0597 | 0.1420 | 0.2710 | 0.0138 | 1.02 |
| 143 | 29.32 | 0.0534 | 0.1206 | 0.2271 | 0.0332 | 1.03 |
| 144 | 29.51 | 0.0460 | 0.0959 | 0.1773 | 0.0261 | 1.30 |

Over the whole mesh at 300 K, with the branches numbered by frequency and the means weighted by heat capacity:

| Branch | Mean THz | Heat capacity (kJ/(m³ K)) | Mean speed (km/s) | Mean width (THz) | Particle conductivity (mW/(m K)) |
| --- | --- | --- | --- | --- | --- |
| 1 | 0.75 | 21.2 | 1.226 | 0.1269 | 30.2 |
| 2 | 0.94 | 21.4 | 0.988 | 0.1110 | 40.7 |
| 3 | 1.19 | 21.4 | 1.038 | 0.1413 | 16.2 |
| 4 | 1.32 | 21.6 | 0.802 | 0.1384 | 7.9 |
| 5 | 1.45 | 21.5 | 0.635 | 0.1387 | 4.5 |
| 6 | 1.55 | 21.5 | 0.371 | 0.1330 | 1.9 |
| 7 | 1.65 | 21.5 | 0.465 | 0.1425 | 2.2 |
| 8 | 1.72 | 21.5 | 0.341 | 0.1417 | 1.3 |
| 9 | 1.79 | 21.5 | 0.401 | 0.1301 | 2.1 |
| 10 | 1.85 | 21.5 | 0.276 | 0.1257 | 0.9 |
| 11 | 1.91 | 21.5 | 0.318 | 0.1337 | 1.1 |
| 12 | 1.96 | 21.5 | 0.249 | 0.1423 | 0.6 |
| 13 | 2.03 | 21.5 | 0.306 | 0.1440 | 1.0 |
| 14 | 2.07 | 21.4 | 0.264 | 0.1468 | 0.7 |
| 15 | 2.14 | 21.4 | 0.297 | 0.1692 | 0.9 |
| 16 | 2.19 | 21.4 | 0.330 | 0.1749 | 1.0 |
| 17 | 2.28 | 21.4 | 0.470 | 0.1934 | 1.6 |
| 18 | 2.36 | 21.4 | 0.358 | 0.2230 | 0.9 |
| 19 | 2.43 | 21.4 | 0.378 | 0.2290 | 0.9 |
| 20 | 2.50 | 21.4 | 0.417 | 0.2490 | 1.0 |
| 21 | 2.61 | 21.3 | 0.354 | 0.2666 | 0.8 |
| 22 | 2.68 | 21.3 | 0.444 | 0.2707 | 1.0 |
| 23 | 2.77 | 21.3 | 0.381 | 0.2734 | 0.8 |
| 24 | 2.84 | 21.3 | 0.432 | 0.2906 | 1.0 |
| 25 | 2.94 | 21.2 | 0.349 | 0.2864 | 0.7 |
| 26 | 3.04 | 21.2 | 0.391 | 0.2850 | 0.8 |
| 27 | 3.11 | 21.2 | 0.404 | 0.2887 | 0.8 |
| 28 | 3.18 | 21.2 | 0.397 | 0.2869 | 0.8 |
| 29 | 3.30 | 21.1 | 0.364 | 0.2940 | 0.6 |
| 30 | 3.37 | 21.1 | 0.365 | 0.2654 | 0.7 |
| 31 | 3.48 | 21.1 | 0.279 | 0.2757 | 0.4 |
| 32 | 3.57 | 21.1 | 0.329 | 0.2859 | 0.6 |
| 33 | 3.65 | 21.0 | 0.349 | 0.2773 | 0.6 |
| 34 | 3.72 | 21.0 | 0.351 | 0.2940 | 0.6 |
| 35 | 3.81 | 21.0 | 0.344 | 0.3102 | 0.6 |
| 36 | 3.90 | 21.0 | 0.370 | 0.3394 | 0.6 |
| 37 | 4.01 | 20.9 | 0.384 | 0.3461 | 0.6 |
| 38 | 4.07 | 20.9 | 0.380 | 0.3332 | 0.6 |
| 39 | 4.16 | 20.9 | 0.358 | 0.3265 | 0.6 |
| 40 | 4.25 | 20.8 | 0.365 | 0.3546 | 0.5 |
| 41 | 4.33 | 20.8 | 0.321 | 0.3522 | 0.4 |
| 42 | 4.40 | 20.8 | 0.424 | 0.3380 | 0.7 |
| 43 | 4.48 | 20.7 | 0.398 | 0.3393 | 0.7 |
| 44 | 4.55 | 20.7 | 0.355 | 0.3583 | 0.5 |
| 45 | 4.62 | 20.7 | 0.366 | 0.3498 | 0.6 |
| 46 | 4.71 | 20.6 | 0.390 | 0.3338 | 0.7 |
| 47 | 4.78 | 20.6 | 0.369 | 0.3335 | 0.6 |
| 48 | 4.86 | 20.6 | 0.354 | 0.3491 | 0.5 |
| 49 | 4.93 | 20.6 | 0.333 | 0.3604 | 0.5 |
| 50 | 5.01 | 20.5 | 0.367 | 0.3694 | 0.5 |
| 51 | 5.08 | 20.5 | 0.334 | 0.3623 | 0.4 |
| 52 | 5.16 | 20.5 | 0.363 | 0.3713 | 0.5 |
| 53 | 5.23 | 20.4 | 0.342 | 0.3737 | 0.4 |
| 54 | 5.32 | 20.4 | 0.404 | 0.3543 | 0.6 |
| 55 | 5.41 | 20.3 | 0.401 | 0.3683 | 0.6 |
| 56 | 5.47 | 20.3 | 0.417 | 0.3747 | 0.7 |
| 57 | 5.57 | 20.3 | 0.348 | 0.3815 | 0.5 |
| 58 | 5.64 | 20.2 | 0.342 | 0.3908 | 0.4 |
| 59 | 5.74 | 20.2 | 0.322 | 0.4046 | 0.4 |
| 60 | 5.81 | 20.1 | 0.269 | 0.4102 | 0.3 |
| 61 | 5.89 | 20.1 | 0.253 | 0.4192 | 0.2 |
| 62 | 5.96 | 20.1 | 0.262 | 0.4601 | 0.2 |
| 63 | 6.10 | 20.0 | 0.327 | 0.4509 | 0.3 |
| 64 | 6.17 | 20.0 | 0.361 | 0.4592 | 0.4 |
| 65 | 6.27 | 19.9 | 0.363 | 0.4193 | 0.4 |
| 66 | 6.38 | 19.9 | 0.468 | 0.4214 | 0.6 |
| 67 | 6.53 | 19.8 | 0.392 | 0.4347 | 0.4 |
| 68 | 6.67 | 19.7 | 0.290 | 0.4729 | 0.2 |
| 69 | 6.78 | 19.6 | 0.412 | 0.4586 | 0.5 |
| 70 | 6.89 | 19.6 | 0.324 | 0.4501 | 0.3 |
| 71 | 7.05 | 19.5 | 0.510 | 0.4374 | 0.7 |
| 72 | 7.34 | 19.3 | 0.441 | 0.4490 | 0.6 |
| 73 | 9.49 | 17.9 | 0.119 | 0.1927 | 0.1 |
| 74 | 9.56 | 17.9 | 0.120 | 0.2163 | 0.1 |
| 75 | 9.89 | 17.6 | 0.173 | 0.1977 | 0.2 |
| 76 | 9.94 | 17.6 | 0.145 | 0.1954 | 0.1 |
| 77 | 10.05 | 17.5 | 0.275 | 0.1987 | 0.4 |
| 78 | 10.11 | 17.5 | 0.218 | 0.2025 | 0.3 |
| 79 | 10.16 | 17.4 | 0.209 | 0.2050 | 0.2 |
| 80 | 10.22 | 17.4 | 0.225 | 0.2087 | 0.3 |
| 81 | 10.29 | 17.3 | 0.253 | 0.2072 | 0.4 |
| 82 | 10.37 | 17.3 | 0.280 | 0.2100 | 0.5 |
| 83 | 10.46 | 17.2 | 0.186 | 0.2329 | 0.2 |
| 84 | 10.56 | 17.2 | 0.316 | 0.2024 | 0.6 |
| 85 | 10.67 | 17.1 | 0.265 | 0.2277 | 0.4 |
| 86 | 10.73 | 17.0 | 0.218 | 0.2439 | 0.2 |
| 87 | 10.82 | 17.0 | 0.213 | 0.2635 | 0.2 |
| 88 | 10.87 | 16.9 | 0.203 | 0.2403 | 0.2 |
| 89 | 10.96 | 16.9 | 0.148 | 0.2726 | 0.1 |
| 90 | 11.04 | 16.8 | 0.163 | 0.2631 | 0.1 |
| 91 | 11.14 | 16.7 | 0.227 | 0.2264 | 0.3 |
| 92 | 11.20 | 16.7 | 0.186 | 0.2201 | 0.2 |
| 93 | 11.27 | 16.6 | 0.180 | 0.2366 | 0.2 |
| 94 | 11.33 | 16.6 | 0.187 | 0.2177 | 0.2 |
| 95 | 11.40 | 16.5 | 0.198 | 0.2355 | 0.2 |
| 96 | 11.46 | 16.5 | 0.180 | 0.2411 | 0.2 |
| 97 | 11.55 | 16.4 | 0.180 | 0.2170 | 0.2 |
| 98 | 11.63 | 16.3 | 0.289 | 0.1976 | 0.5 |
| 99 | 11.77 | 16.2 | 0.155 | 0.2794 | 0.1 |
| 100 | 11.88 | 16.2 | 0.293 | 0.2702 | 0.3 |
| 101 | 12.10 | 16.0 | 0.257 | 0.2256 | 0.3 |
| 102 | 12.21 | 15.9 | 0.204 | 0.2459 | 0.2 |
| 103 | 12.35 | 15.8 | 0.161 | 0.2294 | 0.1 |
| 104 | 12.39 | 15.8 | 0.116 | 0.2391 | 0.1 |
| 105 | 12.79 | 15.4 | 0.083 | 0.2364 | 0.0 |
| 106 | 12.83 | 15.4 | 0.089 | 0.2257 | 0.0 |
| 107 | 13.07 | 15.2 | 0.142 | 0.1746 | 0.1 |
| 108 | 13.17 | 15.1 | 0.191 | 0.1544 | 0.2 |
| 109 | 13.33 | 15.0 | 0.136 | 0.1681 | 0.1 |
| 110 | 13.39 | 15.0 | 0.154 | 0.1647 | 0.1 |
| 111 | 13.67 | 14.7 | 0.422 | 0.1909 | 0.9 |
| 112 | 13.98 | 14.5 | 0.284 | 0.2380 | 0.3 |
| 113 | 23.41 | 7.5 | 0.301 | 0.3975 | 0.1 |
| 114 | 23.57 | 7.4 | 0.450 | 0.4290 | 0.2 |
| 115 | 24.22 | 7.0 | 0.351 | 0.5598 | 0.1 |
| 116 | 24.47 | 6.9 | 0.267 | 0.3078 | 0.1 |
| 117 | 24.67 | 6.8 | 0.207 | 0.3072 | 0.1 |
| 118 | 24.79 | 6.7 | 0.214 | 0.4846 | 0.0 |
| 119 | 25.48 | 6.3 | 0.119 | 0.2493 | 0.0 |
| 120 | 25.52 | 6.3 | 0.198 | 0.2401 | 0.1 |
| 121 | 25.81 | 6.1 | 0.249 | 0.1557 | 0.2 |
| 122 | 25.90 | 6.1 | 0.160 | 0.1634 | 0.1 |
| 123 | 26.24 | 5.9 | 0.198 | 0.1532 | 0.1 |
| 124 | 26.33 | 5.9 | 0.177 | 0.1645 | 0.1 |
| 125 | 26.40 | 5.8 | 0.146 | 0.1745 | 0.1 |
| 126 | 26.44 | 5.8 | 0.112 | 0.1745 | 0.0 |
| 127 | 26.52 | 5.8 | 0.201 | 0.1443 | 0.1 |
| 128 | 26.56 | 5.7 | 0.173 | 0.1595 | 0.1 |
| 129 | 26.61 | 5.7 | 0.234 | 0.1444 | 0.2 |
| 130 | 26.70 | 5.7 | 0.293 | 0.1450 | 0.2 |
| 131 | 26.83 | 5.6 | 0.413 | 0.1434 | 0.5 |
| 132 | 26.98 | 5.5 | 0.378 | 0.1548 | 0.4 |
| 133 | 27.15 | 5.4 | 0.564 | 0.2088 | 0.6 |
| 134 | 27.34 | 5.4 | 0.489 | 0.2374 | 0.4 |
| 135 | 27.49 | 5.3 | 0.321 | 0.2235 | 0.2 |
| 136 | 27.65 | 5.2 | 0.548 | 0.1982 | 0.5 |
| 137 | 27.88 | 5.1 | 0.448 | 0.1878 | 0.4 |
| 138 | 28.06 | 5.0 | 0.516 | 0.1748 | 0.7 |
| 139 | 28.25 | 4.9 | 0.495 | 0.1728 | 0.5 |
| 140 | 28.38 | 4.9 | 0.568 | 0.1835 | 0.5 |
| 141 | 28.68 | 4.7 | 0.731 | 0.1924 | 0.9 |
| 142 | 28.83 | 4.7 | 0.576 | 0.2039 | 0.5 |
| 143 | 29.26 | 4.5 | 0.339 | 0.1504 | 0.2 |
| 144 | 29.57 | 4.3 | 0.558 | 0.1273 | 0.6 |

The heat capacity comes to 2.34 MJ/(m³ K), and the last column to 0.164 W/(m K). The mean mode moves at 0.34 km/s and has a width of 0.27 THz, against a mean spacing between branches of 29.77/144 = 0.21 THz. Weighted by the particle conductivity, the median speed is 1.25 km/s, the median lifetime 1.4 ps and the median mean free path 1.6 nm.

#### The conductivity

Conductivities are in W/(m K). x, y and z are the Cartesian axes in which the conventional cell's unit vectors are a = (1.000, 0.000, 0.000), b = (−0.405, 0.914, 0.000), c = (−0.405, −0.266, 0.875).

| T (K) | xx | yy | zz | yz | xz | xy | Mean as particles | Mean between branches | Mean in total | Width ÷ frequency, capped at 100%, mean by heat capacity |
| --- | --- | --- | --- | --- | --- | --- | --- | --- | --- | --- |
| 50 | 1.663 | 0.807 | 0.901 | 0.156 | 0.015 | 0.011 | 1.004 | 0.120 | 1.124 | 1.2% |
| 100 | 0.927 | 0.596 | 0.645 | 0.082 | 0.007 | 0.006 | 0.457 | 0.265 | 0.723 | 2.4% |
| 150 | 0.780 | 0.577 | 0.614 | 0.062 | 0.008 | 0.006 | 0.306 | 0.351 | 0.657 | 3.4% |
| 200 | 0.727 | 0.580 | 0.611 | 0.052 | 0.008 | 0.006 | 0.234 | 0.406 | 0.640 | 4.3% |
| 300 | 0.696 | 0.599 | 0.626 | 0.045 | 0.007 | 0.006 | 0.164 | 0.476 | 0.640 | 5.8% |
| 400 | 0.691 | 0.618 | 0.643 | 0.042 | 0.006 | 0.005 | 0.130 | 0.521 | 0.650 | 7.3% |
| 500 | 0.691 | 0.632 | 0.657 | 0.041 | 0.005 | 0.004 | 0.108 | 0.552 | 0.660 | 8.8% |
| 600 | 0.692 | 0.643 | 0.668 | 0.040 | 0.004 | 0.003 | 0.092 | 0.576 | 0.668 | 10.3% |
| 750 | 0.694 | 0.656 | 0.681 | 0.040 | 0.003 | 0.002 | 0.076 | 0.601 | 0.677 | 12.5% |
| 900 | 0.696 | 0.666 | 0.691 | 0.041 | 0.002 | 0.001 | 0.064 | 0.620 | 0.684 | 14.8% |

At 300 K the principal values are 0.566, 0.657 and 0.698, and the terms between branches give 74% of the mean. From 300 to 600 K the mean goes as T to the power 0.06, where particles with a classical heat capacity would give −1. The value at 50 K hangs on few modes, and is the least sure.

With the heat capacity C, the mean conductivity gives the diffusivity κ/C, which sets how fast a change of temperature spreads, and the effusivity √(κC), which sets how much heat a surface takes up.

| T (K) | κ (W/(m K)) | C (MJ/(m³ K)) | Diffusivity (mm²/s) | Effusivity (W √s/(m² K)) |
| --- | --- | --- | --- | --- |
| 100 | 0.723 | 1.26 | 0.573 | 950 |
| 300 | 0.640 | 2.34 | 0.273 | 1220 |
| 600 | 0.668 | 2.83 | 0.236 | 1370 |

#### Which phonons carry it

| Frequency (THz) | Particle conductivity at 300 K (mW/(m K)) |
| --- | --- |
| 0.00 to 1.49 | 98.9 |
| 1.49 to 2.98 | 22.9 |
| 2.98 to 4.47 | 10.9 |
| 4.47 to 5.96 | 9.1 |
| 5.96 to 7.45 | 4.6 |
| 7.45 to 8.94 | 0.0 |
| 8.94 to 10.43 | 2.5 |
| 10.43 to 11.92 | 4.1 |
| 11.92 to 13.41 | 1.3 |
| 13.41 to 14.90 | 1.3 |
| 14.90 to 16.39 | 0.0 |
| 16.39 to 17.88 | 0.0 |
| 17.88 to 19.37 | 0.0 |
| 19.37 to 20.86 | 0.0 |
| 20.86 to 22.35 | 0.0 |
| 22.35 to 23.84 | 0.3 |
| 23.84 to 25.33 | 0.3 |
| 25.33 to 26.82 | 1.5 |
| 26.82 to 28.31 | 3.9 |
| 28.31 to 29.80 | 2.8 |

| Mean free path up to (nm) | Share of the particle conductivity |
| --- | --- |
| 0.12 | 1.8% |
| 0.24 | 11.9% |
| 0.48 | 28.0% |
| 0.96 | 41.1% |
| 1.9 | 52.0% |
| 3.9 | 60.8% |
| 7.7 | 77.4% |
| 15 | 84.8% |
| 31 | 87.9% |

Walls a distance L apart add a rate of about v/L to each mode. This is the mean conductivity with them, taking the terms between branches as unchanged, beside that of an isotopically pure crystal.

| T (K) | Large crystal | L = 10 nm | L = 30 nm | L = 100 nm | L = 1,000 nm | No isotopes |
| --- | --- | --- | --- | --- | --- | --- |
| 100 | 0.723 | 0.498 | 0.573 | 0.643 | 0.710 | 0.724 |
| 300 | 0.640 | 0.597 | 0.617 | 0.630 | 0.639 | 0.642 |
| 600 | 0.668 | 0.653 | 0.660 | 0.665 | 0.667 | 0.669 |

#### Convergence

At 300 K, as means over directions in W/(m K):

| Run | Wave vectors | Range of the constants (Å) | As particles | Between branches | Total |
| --- | --- | --- | --- | --- | --- |
| Main | 108 | 5.13 | 0.164 | 0.476 | 0.640 |
| Coarser mesh | 32 | 5.13 | 0.121 | 0.484 | 0.606 |
| Coarser mesh and shorter range | 32 | 4.21 | 0.111 | 0.486 | 0.597 |

The runs' differences give an error bar on the mean at 300 K. Where the finer mesh gives more, what a mesh misses is taken to go as its spacing.

| Source | Arithmetic | Change (W/(m K)) |
| --- | --- | --- |
| Mesh, carried on to an endless one | (0.640 − 0.606)/(∛(108/32) − 1) | 0.068 |
| Range of the constants | 0.597 − 0.606 | −0.009 |

The root of the sum of their squares is 0.069 W/(m K).

A finite mesh misses the longest sound waves, and relaxation times treat collisions that keep the crystal momentum as if they resisted the flow. Both tend to make the value too low, and leaving out four-phonon scattering and defects makes it too high.

### The polymorph's values

| T (K) | Mean over directions (W/(m K)) | Share from coherence between branches | Spread among orderings |
| --- | --- | --- | --- |
| 100 | 1.07 | 22% | 0.13 |
| 200 | 0.782 | 47% | 0.051 |
| 300 | 0.723 | 60% | 0.030 |
| 600 | 0.687 | 76% | 0.0068 |
| 900 | 0.676 | 83% | 0.0032 |

At 300 K the mean is 0.72 ± 0.14 W/(m K). That bar is the mean's alone, and covers the mesh and the range of the third-order constants, but those constants weren't tested against DFT for ordering F2-1 or ordering F2-3. It doesn't cover the harmonic supercell's size, four-phonon scattering, the shift of frequencies with temperature or defects, which may matter more.

At 300 K ordering F2-1 conducts 0.703, 0.773 and 0.703 W/(m K) along its conventional axes a, b and c. Half of its particle part comes from mean free paths under 3.3 nm, and grains of 30 nm would bring the average over the orderings down to 0.677 W/(m K).

The error bar is the weighted mean of the orderings' own, which are 0.147 for ordering F2-1 and 0.069 for ordering F2-3. The potential has no spins, so magnetic order, its heat capacity and its coupling to the lattice are left out. With the force constants interpolated between the supercell's own wave vectors, ordering F2-3 has imaginary modes down to 0.16i THz, which are left out of any sum that meets them. At q = (0, 1/2, 1/2) in the conventional cell's reciprocal axes, interpolation gives 0.16i THz, and a supercell that holds that wave vector gives 0.12i THz. So the potential has a weak instability there, and values that hang on the lowest modes are unsure. For Ag in ordering F2-1 47% of the rms force isn't harmonic at 300 K, so that element's motion is rough from there. In ordering F2-3 44% of the rms force at 600 K isn't harmonic, so its values at that temperature and above are rough. For Ag in ordering F2-3 48% of the rms force isn't harmonic at 300 K, so that element's motion is rough from there. No separate long-range electric term is added to the phonons, so the splitting of longitudinal from transverse optical modes is missing at Γ and rough near it. The values are for a perfect crystal, and assume that the phase survives at each temperature.





Further known sources of error: the Lorentzian lines, which overstate the terms between branches; the mesh of k-points or wave vectors.

## Inelastic neutron scattering of polymorph F2

The phonons here are calculated in the learned interatomic potential that was used for the structure search.

A neutron that creates a phonon loses that phonon's energy, so the scattering at each momentum transfer Q maps the spectrum. For one mode of angular frequency ω and eigenvector e, the strength is |Σ b·exp(−Q·U·Q/2)·(Q·e)/√m|²·(n + 1)·ħ/(2ω). Σ runs over the primitive cell's N atoms, b is the natural element's coherent scattering length in pymatgen's table, U the atom's mean square displacement, m its mass and n the mode's occupation. The dynamical matrix is taken at Q with the atoms' positions in its phases, so e already holds the phase factor through which the atoms interfere. S(Q, E) is the sum of the strengths in an energy bin, averaged over the directions of Q, and divided by N and by the bin's width. Modes under 0.1 THz are left out.

Polymorph F2 is an ensemble of orderings. This covers ordering F2-1 (P-1, 48 atoms) and ordering F2-3 (P1, 48 atoms), which stand for 88% and 11% of its weight at 300 K, each for itself and for any uncalculated orderings that are assigned to it.

### Ordering F2-1

The phonons are the learned potential's, from a supercell of 3264 atoms. In each of 40 shells of Q, 0.25 1/Å thick, 100 vectors were drawn at random. The table gives S(Q, E) in thousandths of fm² per meV and atom, averaged over ranges of Q in 1/Å. Empty rows are skipped. Below the optical modes the scattering comes from few of the vectors, and is the least sure. Warming fills the low modes, but its thermal factor also weakens every one-phonon line, so the warm spectrum can lie under the cold one at high energies.

| Energy (meV) | 20 K, Q 0 to 2 | 20 K, Q 2 to 4 | 20 K, Q 4 to 6 | 20 K, Q 6 to 8 | 20 K, Q 8 to 10 | 300 K, Q 2 to 10 |
| --- | --- | --- | --- | --- | --- | --- |
| 0.0 to 2.6 | 0.3 | 8.8 | 15.4 | 18.5 | 48.0 | 129.2 |
| 2.6 to 5.2 | 1.0 | 18.8 | 51.5 | 74.0 | 124.2 | 226.0 |
| 5.2 to 7.8 | 2.4 | 34.1 | 100.0 | 158.0 | 235.0 | 292.3 |
| 7.8 to 10.4 | 2.9 | 34.5 | 94.4 | 149.8 | 227.1 | 218.8 |
| 10.4 to 13.0 | 2.7 | 30.3 | 84.3 | 140.2 | 200.9 | 163.8 |
| 13.0 to 15.6 | 2.9 | 31.0 | 87.3 | 142.2 | 205.5 | 142.7 |
| 15.6 to 18.2 | 3.0 | 31.6 | 87.2 | 140.8 | 205.1 | 130.0 |
| 18.2 to 20.8 | 2.5 | 24.5 | 65.6 | 110.3 | 159.6 | 93.2 |
| 20.8 to 23.4 | 3.2 | 27.2 | 74.0 | 117.9 | 174.7 | 96.2 |
| 23.4 to 26.0 | 2.3 | 17.7 | 46.9 | 76.8 | 116.6 | 59.7 |
| 26.0 to 28.6 | 2.3 | 18.6 | 49.9 | 81.3 | 121.7 | 58.7 |
| 28.6 to 31.2 | 1.0 | 7.5 | 18.3 | 32.2 | 46.6 | 21.9 |
| 36.4 to 39.0 | 0.2 | 2.0 | 5.7 | 10.6 | 14.6 | 5.2 |
| 39.0 to 41.6 | 1.2 | 8.8 | 22.9 | 38.3 | 55.4 | 20.8 |
| 41.6 to 44.2 | 2.8 | 17.4 | 45.6 | 81.4 | 113.4 | 42.9 |
| 44.2 to 46.8 | 3.4 | 17.6 | 46.6 | 78.0 | 113.8 | 41.5 |
| 46.8 to 49.4 | 2.5 | 11.8 | 29.6 | 52.3 | 76.2 | 27.5 |
| 49.4 to 52.0 | 1.7 | 7.4 | 18.1 | 31.5 | 47.4 | 17.4 |
| 52.0 to 54.6 | 0.9 | 4.3 | 11.5 | 19.7 | 30.9 | 10.9 |
| 54.6 to 57.2 | 1.5 | 6.9 | 18.7 | 33.3 | 47.3 | 17.6 |
| 57.2 to 59.7 | 0.2 | 1.0 | 2.4 | 4.6 | 5.8 | 2.3 |
| 96.1 to 98.7 | 0.1 | 1.2 | 2.8 | 5.2 | 7.9 | 2.8 |
| 98.7 to 101.3 | 0.2 | 1.4 | 3.4 | 6.0 | 8.9 | 3.3 |
| 101.3 to 103.9 | 0.2 | 1.9 | 4.1 | 9.2 | 11.7 | 4.4 |
| 103.9 to 106.5 | 0.8 | 3.2 | 7.6 | 14.8 | 22.1 | 7.6 |
| 106.5 to 109.1 | 0.8 | 3.9 | 8.5 | 16.1 | 23.6 | 8.1 |
| 109.1 to 111.7 | 0.9 | 4.7 | 11.2 | 22.1 | 30.3 | 10.5 |
| 111.7 to 114.3 | 0.5 | 3.6 | 7.8 | 16.6 | 20.9 | 7.5 |
| 114.3 to 116.9 | 0.3 | 2.4 | 4.8 | 10.4 | 12.8 | 4.5 |
| 116.9 to 119.5 | 0.3 | 2.2 | 4.2 | 7.7 | 11.0 | 3.7 |
| 119.5 to 122.1 | 0.2 | 1.4 | 2.8 | 6.1 | 7.0 | 2.6 |
| 122.1 to 124.7 | 0.0 | 0.2 | 0.4 | 0.9 | 1.1 | 0.4 |

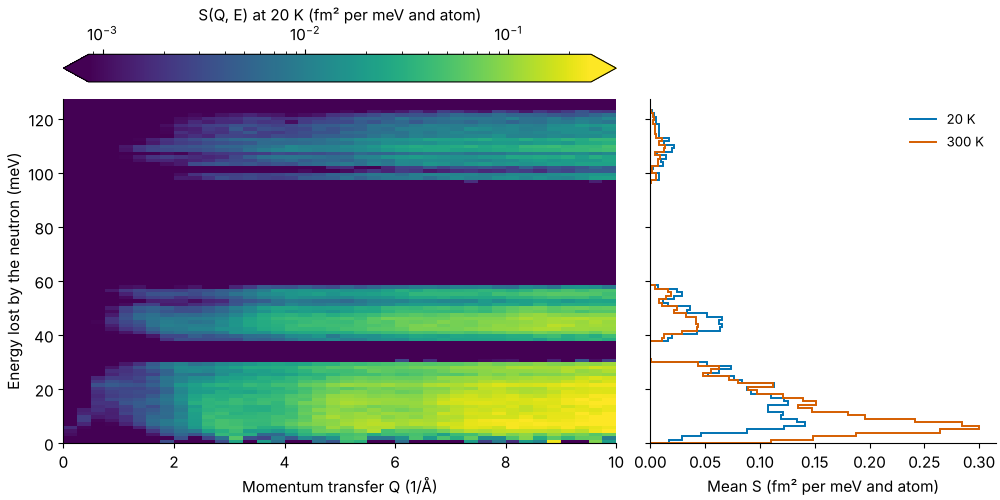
The coherent one-phonon scattering by a powder of ordering F2-1 at 20 K (left, on a logarithmic scale), and its mean over Q from 2 to 10 1/Å at two temperatures (right). The speckle comes from sampling 100 vectors in each shell of Q.

These are the peaks of the mean spectrum at 20 K. A peak is a bin, 1.30 meV wide, that stands over three combined standard errors above the dip between it and any higher one. The search starts after the first bin that lies wholly above 0.1 THz, and at most the ten highest are listed.

| Energy (meV) | THz | S (fm² per meV and atom) | Standard error of S over ten batches of directions |
| --- | --- | --- | --- |
| 7.1 | 1.73 | 0.1414 | ±0.0023 |
| 14.9 | 3.61 | 0.1260 | ±0.0023 |
| 21.4 | 5.18 | 0.1131 | ±0.0015 |
| 27.9 | 6.75 | 0.0733 | ±0.0011 |
| 46.1 | 11.15 | 0.0658 | ±0.0011 |
| 50.0 | 12.09 | 0.0364 | ±0.0006 |
| 55.2 | 13.35 | 0.0286 | ±0.0004 |
| 105.9 | 25.60 | 0.0138 | ±0.0002 |
| 109.8 | 26.54 | 0.0213 | ±0.0002 |
| 112.4 | 27.17 | 0.0166 | ±0.0002 |

### Ordering F2-3

The phonons are the learned potential's, from a supercell of 3264 atoms. In each of 40 shells of Q, 0.25 1/Å thick, 100 vectors were drawn at random. The table gives S(Q, E) in thousandths of fm² per meV and atom, averaged over ranges of Q in 1/Å. Empty rows are skipped. Below the optical modes the scattering comes from few of the vectors, and is the least sure. Warming fills the low modes, but its thermal factor also weakens every one-phonon line, so the warm spectrum can lie under the cold one at high energies.

| Energy (meV) | 20 K, Q 0 to 2 | 20 K, Q 2 to 4 | 20 K, Q 4 to 6 | 20 K, Q 6 to 8 | 20 K, Q 8 to 10 | 300 K, Q 2 to 10 |
| --- | --- | --- | --- | --- | --- | --- |
| 0.0 to 2.6 | 0.8 | 19.4 | 55.1 | 62.4 | 106.2 | 264.8 |
| 2.6 to 5.2 | 1.7 | 32.7 | 89.6 | 141.1 | 194.3 | 315.2 |
| 5.2 to 7.8 | 2.3 | 35.6 | 98.8 | 155.6 | 229.2 | 253.1 |
| 7.8 to 10.5 | 2.7 | 32.8 | 89.3 | 143.8 | 214.2 | 183.4 |
| 10.5 to 13.1 | 2.7 | 30.9 | 83.1 | 138.7 | 197.7 | 139.7 |
| 13.1 to 15.7 | 2.7 | 28.6 | 79.2 | 127.3 | 187.2 | 114.5 |
| 15.7 to 18.3 | 2.5 | 29.4 | 80.7 | 130.2 | 180.2 | 103.7 |
| 18.3 to 20.9 | 3.1 | 28.6 | 76.3 | 127.9 | 185.0 | 94.2 |
| 20.9 to 23.5 | 3.1 | 24.1 | 66.1 | 105.9 | 154.6 | 74.6 |
| 23.5 to 26.1 | 2.9 | 22.1 | 56.7 | 97.4 | 133.8 | 60.5 |
| 26.1 to 28.7 | 1.9 | 14.3 | 37.7 | 61.1 | 93.4 | 38.4 |
| 28.7 to 31.4 | 0.8 | 5.7 | 14.9 | 24.9 | 36.1 | 15.5 |
| 36.6 to 39.2 | 0.1 | 0.6 | 1.4 | 2.9 | 2.8 | 1.3 |
| 39.2 to 41.8 | 1.5 | 11.8 | 32.1 | 53.1 | 76.7 | 25.0 |
| 41.8 to 44.4 | 2.8 | 16.6 | 43.2 | 74.7 | 106.5 | 34.5 |
| 44.4 to 47.0 | 3.3 | 17.2 | 44.3 | 74.7 | 107.7 | 35.0 |
| 47.0 to 49.7 | 2.5 | 11.2 | 27.3 | 47.2 | 70.3 | 22.1 |
| 49.7 to 52.3 | 1.4 | 6.7 | 17.7 | 29.8 | 43.9 | 14.0 |
| 52.3 to 54.9 | 1.3 | 6.0 | 16.4 | 28.3 | 42.0 | 12.7 |
| 54.9 to 57.5 | 1.0 | 4.9 | 13.0 | 22.7 | 32.4 | 11.3 |
| 57.5 to 60.1 | 0.3 | 1.3 | 3.3 | 5.7 | 8.5 | 3.0 |
| 94.1 to 96.7 | 0.0 | 0.3 | 0.6 | 1.3 | 2.0 | 0.6 |
| 96.7 to 99.3 | 0.2 | 1.5 | 3.6 | 6.5 | 9.1 | 3.1 |
| 99.3 to 101.9 | 0.3 | 1.9 | 4.5 | 8.9 | 12.9 | 4.2 |
| 101.9 to 104.5 | 0.2 | 1.4 | 3.3 | 6.2 | 8.9 | 2.9 |
| 104.5 to 107.2 | 0.7 | 3.3 | 7.0 | 13.8 | 19.4 | 6.2 |
| 107.2 to 109.8 | 0.9 | 4.4 | 10.5 | 19.5 | 28.2 | 8.7 |
| 109.8 to 112.4 | 0.8 | 4.6 | 10.4 | 20.5 | 28.4 | 8.9 |
| 112.4 to 115.0 | 0.4 | 2.7 | 5.4 | 11.3 | 14.7 | 4.5 |
| 115.0 to 117.6 | 0.3 | 2.8 | 5.5 | 11.0 | 14.4 | 4.5 |
| 117.6 to 120.2 | 0.2 | 1.8 | 3.4 | 7.3 | 9.0 | 2.8 |
| 120.2 to 122.8 | 0.2 | 1.5 | 2.7 | 5.9 | 6.6 | 2.1 |
| 122.8 to 125.4 | 0.0 | 0.1 | 0.2 | 0.4 | 0.5 | 0.1 |

These are the peaks of the mean spectrum at 20 K. A peak is a bin, 1.31 meV wide, that stands over three combined standard errors above the dip between it and any higher one. The search starts after the first bin that lies wholly above 0.1 THz, and at most the ten highest are listed.

| Energy (meV) | THz | S (fm² per meV and atom) | Standard error of S over ten batches of directions |
| --- | --- | --- | --- |
| 8.5 | 2.05 | 0.1365 | ±0.0013 |
| 11.1 | 2.69 | 0.1186 | ±0.0019 |
| 15.0 | 3.63 | 0.1146 | ±0.0011 |
| 24.2 | 5.85 | 0.0874 | ±0.0007 |
| 28.1 | 6.79 | 0.0593 | ±0.0006 |
| 42.5 | 10.27 | 0.0697 | ±0.0006 |
| 45.1 | 10.90 | 0.0628 | ±0.0010 |
| 55.5 | 13.43 | 0.0259 | ±0.0005 |
| 105.2 | 25.44 | 0.0117 | ±0.0001 |
| 109.1 | 26.38 | 0.0273 | ±0.0003 |

### Limits

As a test, six supercells were drawn from the harmonic phonons' own distribution of displacements, with zero-point motion. This is the rms force that the harmonic constants miss in them, as a share of the whole, at the first of 100, 300 and 600 K where it passes 40%. The test's supercell is smaller than the phonons', and has harmonic constants of its own. A large share need not shift an element's mean frequency much.

| T (K) | All atoms of ordering F2-1 | O | Cr | Ag | Ce |
| --- | --- | --- | --- | --- | --- |
| 300 | 26% | 28% | 22% | 47% | 32% |

| T (K) | All atoms of ordering F2-3 | O | Cr | Ag | Ce |
| --- | --- | --- | --- | --- | --- |
| 300 | 29% | 32% | 24% | 48% | 32% |
| 600 | 44% | 49% | 34% | 65% | 49% |

The bars cover the sampling alone. Incoherent scattering, absorption, scattering by several phonons and the modes' widths are left out, as is which Q and E an instrument can reach. With the force constants interpolated between the supercell's own wave vectors, ordering F2-3 has imaginary modes down to 0.16i THz, which are left out of any sum that meets them. At q = (0, 1/2, 1/2) in the conventional cell's reciprocal axes, interpolation gives 0.16i THz, and a supercell that holds that wave vector gives 0.12i THz. So the potential has a weak instability there, and values that hang on the lowest modes are unsure. For Ag in ordering F2-1 47% of the rms force isn't harmonic at 300 K, so that element's motion is rough from there. In ordering F2-3 44% of the rms force at 600 K isn't harmonic, so its values at that temperature and above are rough. For Ag in ordering F2-3 48% of the rms force isn't harmonic at 300 K, so that element's motion is rough from there. No separate long-range electric term is added to the phonons, so the splitting of longitudinal from transverse optical modes is missing at Γ and rough near it. The potential has no spins, and magnetic scattering is left out.

## Powder patterns and thermal motion of polymorph F2

DFT here is VASP in r²SCAN+rVV10.

The phonons here are calculated in the learned interatomic potential that was used for the structure search.

A powder pattern is how a laboratory would recognise the phase. The lines' places follow from the cell by Bragg's law, λ = 2d sin θ, and their strengths from the structure factor F = Σ f·exp(−2π² g·U·g)·exp(2πi g·r), summed over the atoms. Here g is the reciprocal vector of length 1/d, r an atom's place, U its tensor of mean square displacements, and f its scattering strength. For X-rays f starts at the atomic number and falls with sin θ/λ, and for neutrons it's a fixed length, which doesn't grow with the atomic number. Both come from standard tables for neutral, natural atoms. The wavelength is set to λ = 1.5406 Å (copper Kα₁) throughout.

Polymorph F2 is an ensemble of orderings. Patterns were simulated for ordering F2-1 (P-1, 48 atoms) and ordering F2-3 (P1, 48 atoms), which stand for 88% and 11% of its weight at 300 K, each for itself and for any uncalculated orderings that are assigned to it. The drawn pattern is their sum with those weights. Each is a periodic ordering, so disorder within a crystal isn't included.

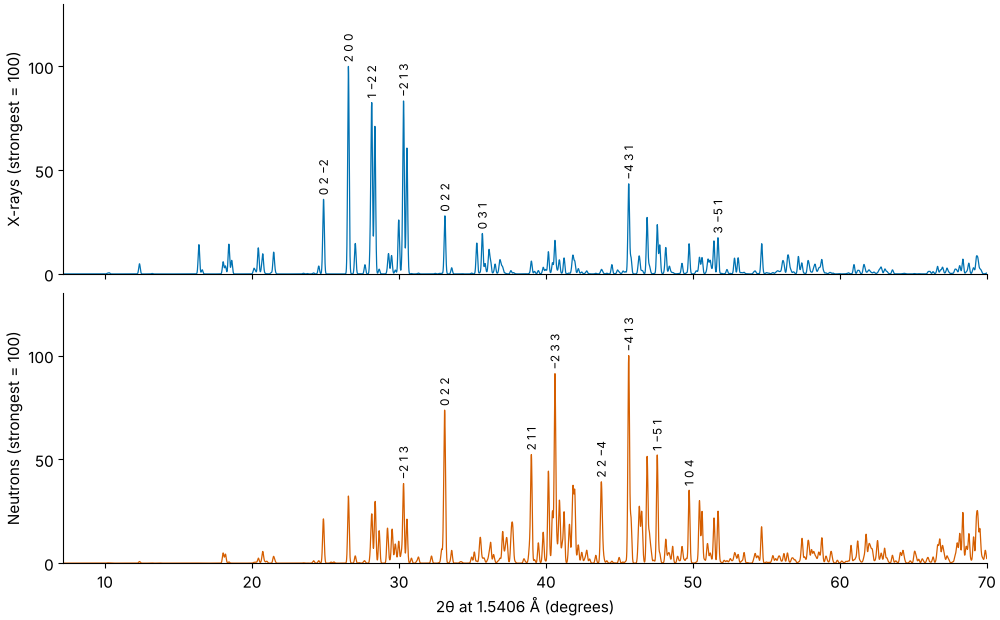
The calculated powder pattern of ordering F2-1 and ordering F2-3, added by their weights as separate crystallites, for X-rays (top) and neutrons (bottom). Lines are given a full width of 0.12°, and some strong peaks are labelled, in the conventional cell of ordering F2-1, by the reflection that adds the most at their top.

### Ordering F2-1

DFT's static cell, in P-1, has a = 8.252, b = 9.686 and c = 9.723 Å, with α = 94.1°, β = 113.5° and γ = 113.6°. The thermal strain comes from the learned potential's phonons in twelve strained cells. To first order it is the elastic compliance times Σ E·γ/V, where E is a mode's energy with its zero-point part, γ its Grüneisen tensor and V the volume. At 300 K that gives 0.32%, 0.33% and 1.24% along a, b and c. The cell then has a = 8.278, b = 9.718 and c = 9.844 Å, with α = 94.0°, β = 113.4° and γ = 113.7°, which is 1.9% larger in volume. The fractional coordinates are left as DFT's.

#### Thermal motion

An atom of mass m has U = Σ E·e·e*/(m·ω²), averaged over the mesh's wave vectors and summed over the branches, where E is a mode's energy with its zero-point part and e the atom's part of its eigenvector. These come from the learned potential's harmonic phonons, on a mesh of 8×6×6. A finite mesh misses a little of the longest waves' motion. At 300 K the distinct sites have the following, in Å², with B = 8π²U for the mean.

| Element and Wyckoff letter | x | y | z | Least U | Middle | Greatest | Mean U | B |
| --- | --- | --- | --- | --- | --- | --- | --- | --- |
| O i | 0.2203 | 0.9023 | 0.3934 | 0.0109 | 0.0151 | 0.0272 | 0.0177 | 1.40 |
| O i | 0.7621 | 0.6114 | 0.1087 | 0.0077 | 0.0168 | 0.0273 | 0.0173 | 1.36 |
| O i | 0.8898 | 0.9337 | 0.1861 | 0.0099 | 0.0144 | 0.0167 | 0.0137 | 1.08 |
| O i | 0.1222 | 0.5947 | 0.3060 | 0.0083 | 0.0147 | 0.0232 | 0.0154 | 1.21 |
| O i | 0.5545 | 0.7421 | 0.1599 | 0.0104 | 0.0141 | 0.0196 | 0.0147 | 1.16 |
| O i | 0.4967 | 0.8118 | 0.4039 | 0.0075 | 0.0202 | 0.0253 | 0.0176 | 1.39 |
| O i | 0.2275 | 0.8290 | 0.8258 | 0.0084 | 0.0107 | 0.0232 | 0.0141 | 1.12 |
| O i | 0.7232 | 0.6541 | 0.6364 | 0.0094 | 0.0215 | 0.0279 | 0.0196 | 1.55 |
| O i | 0.8885 | 0.8547 | 0.4932 | 0.0076 | 0.0112 | 0.0192 | 0.0127 | 1.00 |
| O i | 0.1603 | 0.6283 | 0.9813 | 0.0091 | 0.0140 | 0.0282 | 0.0171 | 1.35 |
| O i | 0.9594 | 0.6121 | 0.5235 | 0.0080 | 0.0149 | 0.0194 | 0.0141 | 1.11 |
| O i | 0.9846 | 0.8105 | 0.9597 | 0.0101 | 0.0206 | 0.0362 | 0.0223 | 1.76 |
| O i | 0.6039 | 0.5458 | 0.3289 | 0.0087 | 0.0148 | 0.0170 | 0.0135 | 1.06 |
| O i | 0.3780 | 0.9376 | 0.1451 | 0.0091 | 0.0163 | 0.0258 | 0.0170 | 1.35 |
| O i | 0.5806 | 0.7416 | 0.8977 | 0.0087 | 0.0179 | 0.0195 | 0.0154 | 1.22 |
| O i | 0.3539 | 0.7766 | 0.6102 | 0.0082 | 0.0133 | 0.0191 | 0.0135 | 1.07 |
| Cr i | 0.7859 | 0.6682 | 0.4988 | 0.0068 | 0.0078 | 0.0093 | 0.0080 | 0.63 |
| Cr i | 0.1879 | 0.8067 | 0.9833 | 0.0074 | 0.0094 | 0.0100 | 0.0089 | 0.70 |
| Cr i | 0.7043 | 0.7560 | 0.0851 | 0.0066 | 0.0084 | 0.0112 | 0.0087 | 0.69 |
| Cr i | 0.2965 | 0.7693 | 0.4234 | 0.0068 | 0.0074 | 0.0103 | 0.0082 | 0.64 |
| Ag i | 0.2295 | 0.0963 | 0.2268 | 0.0153 | 0.0199 | 0.0242 | 0.0198 | 1.56 |
| Ag i | 0.7276 | 0.5065 | 0.8356 | 0.0144 | 0.0176 | 0.0200 | 0.0173 | 1.37 |
| Ce i | 0.7834 | 0.4217 | 0.2560 | 0.0066 | 0.0089 | 0.0089 | 0.0081 | 0.64 |
| Ce i | 0.2684 | 0.9998 | 0.6602 | 0.0075 | 0.0079 | 0.0091 | 0.0082 | 0.65 |

| T (K) | Mean U of O | Mean U of Cr | Mean U of Ag | Mean U of Ce |
| --- | --- | --- | --- | --- |
| 0 | 0.0044 | 0.0017 | 0.0025 | 0.0013 |
| 100 | 0.0069 | 0.0033 | 0.0065 | 0.0030 |
| 200 | 0.0112 | 0.0058 | 0.0125 | 0.0055 |
| 300 | 0.0160 | 0.0084 | 0.0186 | 0.0082 |
| 400 | 0.0209 | 0.0111 | 0.0247 | 0.0108 |
| 600 | 0.0308 | 0.0165 | 0.0369 | 0.0162 |
| 900 | 0.0459 | 0.0247 | 0.0554 | 0.0242 |

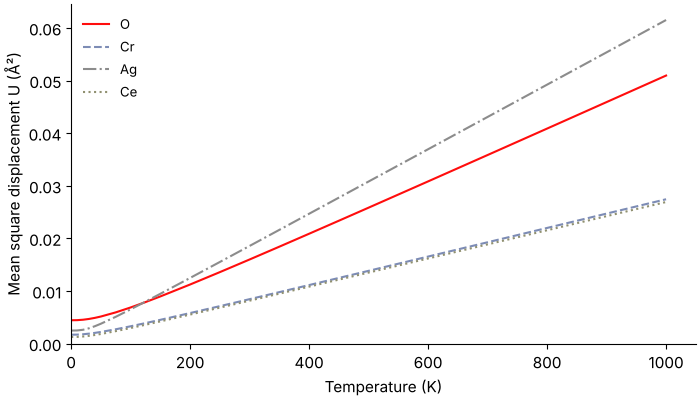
The harmonic mean square displacement along one direction in ordering F2-1, averaged over directions and over each element's atoms. What remains at 0 K is zero-point motion.

#### The strongest X-ray line, worked through

For 2 0 0, d = 3.3531 Å, so 2θ = 26.56° and sin θ/λ = 0.1491 per Å. Each element's sum is over its atoms in the calculated cell of 48, and holds their phases and thermal factors.

| Element | f (electrons) | Sum, real part | Imaginary part |
| --- | --- | --- | --- |
| O | 6.49 | 0.788 | 0.000 |
| Cr | 20.05 | −6.469 | 0.000 |
| Ag | 41.21 | −3.727 | 0.000 |
| Ce | 49.63 | −3.715 | 0.000 |

Adding f times each sum gives |F| = 462.5 electrons. The line's strength is |F|² times the number of equivalent reflections, 2, times the Lorentz and polarisation factor (1 + cos²2θ)/(sin²θ·cos θ) = 35.0. Neutrons have the same form without the factor 1 + cos²2θ.

#### Lines

From 2θ = 3.1° to 70°, 299 distinct reflections reach 1% of the strongest for X-rays or for neutrons. These are the 150 strongest. Reflections that overlap are listed apart.

| h k l | d (Å) | 2θ (°) | Equivalents | X-ray F (electrons) | X-ray strength (strongest = 100) | Neutron F (fm) | Neutron strength (strongest = 100) |
| --- | --- | --- | --- | --- | --- | --- | --- |
| 1 0 −1 | 7.1638 | 12.35 | 2 | 43.2 | 4.2 | 4.0 | 0.7 |
| 0 1 1 | 5.4038 | 16.39 | 2 | 105.3 | 14.1 | 1.3 | 0.0 |
| 1 −1 1 | 4.9135 | 18.04 | 2 | 74.7 | 5.8 | 15.7 | 5.4 |
| 1 1 −1 | 4.8709 | 18.20 | 2 | 55.0 | 3.1 | 13.8 | 4.1 |
| 1 0 −2 | 4.8096 | 18.43 | 2 | 109.4 | 12.0 | 5.1 | 0.5 |
| 1 −2 0 | 4.7611 | 18.62 | 2 | 81.7 | 6.5 | 1.0 | 0.0 |
| 0 0 2 | 4.3442 | 20.43 | 2 | 117.3 | 11.1 | 10.4 | 1.9 |
| 0 2 0 | 4.2796 | 20.74 | 2 | 106.0 | 8.8 | 18.9 | 5.9 |
| −2 1 1 | 4.1355 | 21.47 | 2 | 103.1 | 7.8 | 14.8 | 3.4 |
| 2 0 −2 | 3.5819 | 24.84 | 2 | 102.2 | 5.6 | 24.3 | 6.9 |
| 2 −2 0 | 3.5783 | 24.86 | 2 | 84.0 | 3.8 | 23.1 | 6.2 |
| 0 2 −2 | 3.5760 | 24.88 | 2 | 222.4 | 26.5 | 29.8 | 10.3 |
| 2 0 0 | 3.3531 | 26.56 | 2 | 462.5 | 100.0 | 59.0 | 35.8 |
| −2 2 2 | 3.2193 | 27.69 | 2 | 97.6 | 4.1 | 8.8 | 0.7 |
| 1 −2 2 | 3.1669 | 28.15 | 2 | 429.7 | 76.3 | 50.5 | 23.5 |
| 1 2 −2 | 3.1441 | 28.36 | 2 | 417.6 | 70.9 | 45.3 | 18.6 |
| 1 1 −3 | 3.1398 | 28.40 | 2 | 24.7 | 0.2 | 43.2 | 16.9 |
| 1 −3 1 | 3.1128 | 28.66 | 2 | 76.2 | 2.3 | 44.1 | 17.4 |
| 1 0 2 | 3.0540 | 29.22 | 2 | 62.1 | 1.5 | 45.6 | 17.9 |
| 2 −1 1 | 3.0462 | 29.29 | 2 | 156.5 | 9.3 | 17.2 | 2.5 |
| 2 1 −1 | 3.0259 | 29.50 | 2 | 150.5 | 8.5 | 19.6 | 3.3 |
| 1 2 0 | 3.0212 | 29.54 | 2 | 30.2 | 0.3 | 43.2 | 15.7 |
| 0 1 −3 | 3.0038 | 29.72 | 2 | 10.0 | 0.0 | 26.6 | 5.9 |
| −1 1 3 | 2.9775 | 29.99 | 2 | 268.4 | 26.0 | 37.3 | 11.4 |
| 0 3 −1 | 2.9610 | 30.16 | 2 | 26.1 | 0.2 | 22.7 | 4.2 |
| −2 1 3 | 2.9468 | 30.31 | 2 | 390.9 | 53.9 | 59.7 | 28.5 |
| −1 3 1 | 2.9450 | 30.33 | 2 | 211.4 | 15.8 | 32.3 | 8.3 |
| −2 3 1 | 2.9244 | 30.54 | 2 | 418.1 | 60.7 | 54.6 | 23.6 |
| 0 2 −3 | 2.7763 | 32.22 | 2 | 2.7 | 0.0 | 23.1 | 3.8 |
| −3 1 2 | 2.7077 | 33.06 | 2 | 11.7 | 0.0 | 34.2 | 8.0 |
| 2 1 −3 | 2.7065 | 33.07 | 2 | 26.4 | 0.2 | 53.1 | 19.2 |
| 2 −3 1 | 2.7034 | 33.11 | 2 | 11.5 | 0.0 | 51.9 | 18.3 |
| 0 2 2 | 2.7019 | 33.13 | 2 | 308.2 | 27.7 | 82.5 | 46.1 |
| 1 2 1 | 2.5524 | 35.13 | 2 | 13.5 | 0.0 | 31.3 | 6.0 |
| 0 1 3 | 2.5407 | 35.30 | 2 | 242.2 | 14.9 | 13.3 | 1.1 |
| 3 −2 0 | 2.5273 | 35.49 | 2 | 36.5 | 0.3 | 33.4 | 6.7 |
| 3 0 −2 | 2.5227 | 35.56 | 2 | 40.8 | 0.4 | 41.3 | 10.2 |
| 0 3 1 | 2.5146 | 35.68 | 2 | 279.8 | 19.4 | 16.6 | 1.6 |
| −3 1 3 | 2.4847 | 36.12 | 2 | 201.7 | 9.8 | 20.3 | 2.4 |
| −3 3 1 | 2.4767 | 36.24 | 2 | 154.2 | 5.7 | 42.5 | 10.4 |
| 2 −2 2 | 2.4567 | 36.55 | 2 | 141.5 | 4.7 | 0.0 | 0.0 |
| 2 2 −2 | 2.4354 | 36.88 | 2 | 144.9 | 4.8 | 20.6 | 2.4 |
| 1 0 −4 | 2.4239 | 37.06 | 2 | 106.8 | 2.6 | 54.0 | 16.1 |
| 2 −1 2 | 2.4102 | 37.28 | 2 | 10.5 | 0.0 | 32.5 | 5.8 |
| 2 0 −4 | 2.4048 | 37.36 | 2 | 11.0 | 0.0 | 40.3 | 8.8 |
| 1 −4 0 | 2.3891 | 37.62 | 2 | 82.8 | 1.5 | 33.4 | 6.0 |
| 2 2 −1 | 2.3867 | 37.66 | 2 | 6.4 | 0.0 | 27.8 | 4.1 |
| −3 2 3 | 2.3844 | 37.70 | 2 | 1.4 | 0.0 | 36.2 | 7.0 |
| 2 −4 0 | 2.3805 | 37.76 | 2 | 16.4 | 0.1 | 48.7 | 12.6 |
| 2 −3 2 | 2.3155 | 38.86 | 2 | 29.8 | 0.2 | 30.7 | 4.8 |
| −2 4 1 | 2.3118 | 38.93 | 2 | 24.5 | 0.1 | 36.0 | 6.6 |
| 2 1 1 | 2.3069 | 39.01 | 2 | 173.0 | 6.1 | 105.4 | 55.9 |
| 2 −4 1 | 2.2803 | 39.49 | 2 | 91.0 | 1.6 | 47.0 | 10.9 |
| 1 2 −4 | 2.2431 | 40.17 | 2 | 236.6 | 10.7 | 98.7 | 46.5 |
| 1 3 −3 | 2.2401 | 40.22 | 2 | 20.3 | 0.1 | 30.8 | 4.5 |
| 1 −4 2 | 2.2283 | 40.45 | 2 | 166.8 | 5.2 | 76.1 | 27.3 |
| −2 3 3 | 2.2195 | 40.62 | 2 | 291.4 | 15.8 | 146.2 | 100.0 |
| 3 1 −2 | 2.2077 | 40.84 | 2 | 79.8 | 1.2 | 37.7 | 6.6 |
| 2 0 2 | 2.2037 | 40.92 | 2 | 187.2 | 6.4 | 78.6 | 28.5 |
| 0 2 −4 | 2.1939 | 41.11 | 2 | 17.1 | 0.1 | 42.8 | 8.4 |
| 2 2 0 | 2.1875 | 41.24 | 2 | 206.9 | 7.7 | 77.1 | 27.1 |
| 0 0 4 | 2.1721 | 41.54 | 2 | 42.0 | 0.3 | 31.9 | 4.6 |
| 0 4 −2 | 2.1687 | 41.61 | 2 | 32.6 | 0.2 | 64.6 | 18.7 |
| −3 1 4 | 2.1613 | 41.76 | 2 | 86.1 | 1.3 | 33.9 | 5.1 |
| 3 −3 1 | 2.1571 | 41.85 | 2 | 206.0 | 7.4 | 87.6 | 34.1 |
| 3 1 −3 | 2.1513 | 41.96 | 2 | 158.5 | 4.3 | 78.9 | 27.5 |
| 3 −1 1 | 2.1389 | 42.22 | 2 | 85.4 | 1.2 | 40.2 | 7.1 |
| 3 1 −1 | 2.1283 | 42.44 | 2 | 61.0 | 0.6 | 28.8 | 3.6 |
| −2 4 2 | 2.1117 | 42.79 | 2 | 78.0 | 1.0 | 33.2 | 4.7 |
| −4 2 2 | 2.0677 | 43.74 | 2 | 6.8 | 0.0 | 66.6 | 18.2 |
| 2 2 −4 | 2.0664 | 43.77 | 2 | 97.8 | 1.5 | 66.9 | 18.4 |
| 2 −4 2 | 2.0644 | 43.82 | 2 | 71.0 | 0.8 | 57.8 | 13.7 |
| 1 1 3 | 2.0349 | 44.49 | 2 | 169.8 | 4.4 | 15.6 | 1.0 |
| −4 1 3 | 1.9870 | 45.62 | 2 | 389.8 | 21.8 | 124.0 | 58.7 |
| −4 3 1 | 1.9858 | 45.65 | 2 | 400.1 | 22.9 | 121.5 | 56.3 |
| 2 3 −2 | 1.9808 | 45.77 | 2 | 87.3 | 1.1 | 32.2 | 3.9 |
| 0 1 4 | 1.9803 | 45.78 | 2 | 76.7 | 0.8 | 31.9 | 3.9 |
| −4 1 1 | 1.9590 | 46.31 | 2 | 170.6 | 4.0 | 51.7 | 9.9 |
| 0 4 1 | 1.9572 | 46.35 | 2 | 63.6 | 0.6 | 34.0 | 4.3 |
| 1 −2 4 | 1.9564 | 46.37 | 2 | 197.2 | 5.4 | 73.3 | 19.9 |
| 2 −3 3 | 1.9510 | 46.51 | 2 | 88.2 | 1.1 | 75.7 | 21.2 |
| 1 1 −5 | 1.9364 | 46.88 | 2 | 389.4 | 20.4 | 104.0 | 39.4 |
| 2 3 −3 | 1.9350 | 46.92 | 2 | 22.7 | 0.1 | 38.7 | 5.4 |
| 1 4 −2 | 1.9306 | 47.03 | 2 | 169.3 | 3.8 | 62.0 | 13.9 |
| 2 3 −1 | 1.9275 | 47.11 | 2 | 74.3 | 0.7 | 35.1 | 4.4 |
| 2 1 −5 | 1.9253 | 47.17 | 2 | 24.3 | 0.1 | 34.6 | 4.3 |
| 1 −5 1 | 1.9097 | 47.58 | 2 | 423.9 | 23.4 | 125.6 | 56.0 |
| 3 −2 2 | 1.9030 | 47.75 | 2 | 289.8 | 10.9 | 34.6 | 4.2 |
| 3 2 −2 | 1.8881 | 48.15 | 2 | 299.3 | 11.4 | 59.7 | 12.4 |
| −3 4 3 | 1.8711 | 48.62 | 2 | 38.0 | 0.2 | 48.3 | 8.0 |
| −3 1 5 | 1.8485 | 49.25 | 2 | 184.2 | 4.1 | 43.2 | 6.2 |
| −3 5 1 | 1.8320 | 49.73 | 2 | 159.2 | 3.0 | 45.0 | 6.7 |
| 1 0 4 | 1.8313 | 49.75 | 2 | 315.2 | 11.7 | 99.1 | 32.4 |
| 1 4 0 | 1.8075 | 50.45 | 2 | 258.7 | 7.6 | 100.5 | 32.5 |
| 0 1 −5 | 1.8016 | 50.63 | 2 | 101.4 | 1.2 | 67.2 | 14.4 |
| 0 3 3 | 1.8013 | 50.64 | 2 | 182.9 | 3.8 | 36.1 | 4.2 |
| 0 4 −4 | 1.7880 | 51.04 | 2 | 220.0 | 5.4 | 27.1 | 2.3 |
| 3 1 −5 | 1.7752 | 51.43 | 2 | 378.3 | 15.6 | 81.2 | 20.6 |
| 0 5 −1 | 1.7740 | 51.47 | 2 | 34.4 | 0.1 | 37.5 | 4.4 |
| 3 −5 1 | 1.7665 | 51.71 | 2 | 396.7 | 17.0 | 85.3 | 22.5 |
| 1 2 3 | 1.7654 | 51.74 | 2 | 64.4 | 0.4 | 37.5 | 4.3 |
| 1 −4 4 | 1.7314 | 52.83 | 2 | 271.8 | 7.6 | 39.7 | 4.7 |
| 1 4 −4 | 1.7239 | 53.08 | 2 | 276.0 | 7.7 | 38.9 | 4.5 |
| 0 5 0 | 1.7118 | 53.49 | 2 | 85.7 | 0.7 | 44.0 | 5.7 |
| 0 5 −3 | 1.6897 | 54.24 | 2 | 115.8 | 1.3 | 41.2 | 4.8 |
| 2 2 2 | 1.6775 | 54.67 | 2 | 313.9 | 9.4 | 76.8 | 16.7 |
| 4 0 0 | 1.6765 | 54.70 | 2 | 249.0 | 5.9 | 31.9 | 2.9 |
| 1 4 1 | 1.6559 | 55.45 | 2 | 82.1 | 0.6 | 36.3 | 3.6 |
| 4 −1 1 | 1.6355 | 56.20 | 2 | 207.4 | 3.8 | 42.1 | 4.8 |
| 4 1 −1 | 1.6291 | 56.44 | 2 | 214.0 | 4.0 | 42.0 | 4.7 |
| −2 4 4 | 1.6265 | 56.54 | 2 | 227.1 | 4.5 | 11.6 | 0.4 |
| −4 4 4 | 1.6096 | 57.18 | 2 | 295.7 | 7.5 | 11.9 | 0.4 |
| 3 0 −6 | 1.6032 | 57.43 | 2 | 32.4 | 0.1 | 58.7 | 9.0 |
| 1 −1 5 | 1.5932 | 57.83 | 2 | 241.2 | 4.9 | 58.4 | 8.8 |
| −5 2 1 | 1.5914 | 57.90 | 2 | 15.5 | 0.0 | 36.6 | 3.5 |
| −2 3 5 | 1.5910 | 57.91 | 2 | 196.2 | 3.2 | 38.5 | 3.8 |
| −2 1 6 | 1.5833 | 58.22 | 2 | 22.4 | 0.0 | 38.4 | 3.8 |
| −2 5 3 | 1.5810 | 58.31 | 2 | 220.1 | 4.0 | 28.1 | 2.0 |
| 1 5 −1 | 1.5698 | 58.77 | 2 | 265.6 | 5.7 | 65.3 | 10.7 |
| 4 −2 2 | 1.5231 | 60.76 | 2 | 32.8 | 0.1 | 63.0 | 9.5 |
| −3 2 6 | 1.5185 | 60.96 | 2 | 241.6 | 4.3 | 22.6 | 1.2 |
| 4 2 −2 | 1.5129 | 61.21 | 2 | 58.1 | 0.2 | 66.4 | 10.4 |
| −3 6 2 | 1.5038 | 61.63 | 2 | 226.9 | 3.7 | 26.7 | 1.7 |
| 1 2 4 | 1.5003 | 61.79 | 2 | 37.3 | 0.1 | 71.0 | 11.8 |
| −4 6 1 | 1.4943 | 62.06 | 2 | 38.7 | 0.1 | 44.1 | 4.5 |
| 1 4 2 | 1.4910 | 62.21 | 2 | 37.3 | 0.1 | 51.0 | 6.0 |
| 4 −6 0 | 1.4833 | 62.57 | 2 | 62.1 | 0.3 | 64.3 | 9.5 |
| 3 −6 2 | 1.4779 | 62.83 | 2 | 39.0 | 0.1 | 38.9 | 3.5 |
| 0 5 2 | 1.4622 | 63.58 | 2 | 26.7 | 0.0 | 40.2 | 3.6 |
| −5 3 5 | 1.4513 | 64.12 | 2 | 19.2 | 0.0 | 44.3 | 4.3 |
| 0 0 6 | 1.4481 | 64.27 | 2 | 43.1 | 0.1 | 46.5 | 4.8 |
| 5 −1 0 | 1.4319 | 65.09 | 2 | 8.9 | 0.0 | 43.3 | 4.1 |
| 3 −4 4 | 1.4023 | 66.64 | 2 | 197.8 | 2.4 | 49.1 | 5.1 |
| 1 −5 5 | 1.4014 | 66.69 | 2 | 17.5 | 0.0 | 46.5 | 4.5 |
| 1 4 −6 | 1.3994 | 66.80 | 2 | 36.1 | 0.1 | 71.4 | 10.7 |
| 1 5 −5 | 1.3965 | 66.95 | 2 | 7.2 | 0.0 | 44.0 | 4.0 |
| −4 6 3 | 1.3948 | 67.05 | 2 | 77.9 | 0.4 | 42.0 | 3.7 |
| 3 4 −4 | 1.3904 | 67.29 | 2 | 204.8 | 2.5 | 40.9 | 3.5 |
| 3 3 −6 | 1.3776 | 67.99 | 2 | 20.7 | 0.0 | 47.0 | 4.5 |
| −3 1 7 | 1.3745 | 68.17 | 2 | 204.1 | 2.4 | 73.8 | 11.1 |
| −5 2 6 | 1.3710 | 68.37 | 2 | 302.0 | 5.3 | 97.4 | 19.2 |
| 0 1 6 | 1.3677 | 68.56 | 2 | 13.1 | 0.0 | 44.0 | 3.9 |
| 4 −4 3 | 1.3666 | 68.62 | 2 | 81.0 | 0.4 | 50.2 | 5.1 |
| −5 6 2 | 1.3638 | 68.78 | 2 | 284.2 | 4.6 | 84.6 | 14.4 |
| −3 7 1 | 1.3582 | 69.10 | 2 | 188.9 | 2.0 | 80.8 | 13.0 |
| 5 −5 1 | 1.3550 | 69.29 | 2 | 300.5 | 5.1 | 86.0 | 14.7 |
| 1 6 −2 | 1.3550 | 69.29 | 2 | 177.5 | 1.8 | 51.3 | 5.2 |
| 5 1 −5 | 1.3535 | 69.38 | 2 | 287.0 | 4.6 | 80.2 | 12.8 |
| 0 4 4 | 1.3510 | 69.53 | 2 | 151.6 | 1.3 | 85.8 | 14.6 |
| 5 0 −6 | 1.3449 | 69.89 | 2 | 9.5 | 0.0 | 44.6 | 3.9 |

### Ordering F2-3

DFT's static cell, in P1, has a = 8.183, b = 9.767 and c = 9.769 Å, with α = 95.0°, β = 113.8° and γ = 113.8°. The thermal strain comes from the learned potential's phonons in twelve strained cells. To first order it is the elastic compliance times Σ E·γ/V, where E is a mode's energy with its zero-point part, γ its Grüneisen tensor and V the volume. At 300 K that gives 0.62%, 0.77% and 0.77% along a, b and c. The cell then has a = 8.235, b = 9.842 and c = 9.845 Å, with α = 94.8°, β = 113.9° and γ = 113.9°, which is 2.0% larger in volume. The fractional coordinates are left as DFT's.

#### Thermal motion

An atom of mass m has U = Σ E·e·e*/(m·ω²), averaged over the mesh's wave vectors and summed over the branches, where E is a mode's energy with its zero-point part and e the atom's part of its eigenvector. These come from the learned potential's harmonic phonons, on a mesh of 8×6×6. A finite mesh misses a little of the longest waves' motion. At 300 K the distinct sites have the following, in Å², with B = 8π²U for the mean.

| Element and Wyckoff letter | x | y | z | Least U | Middle | Greatest | Mean U | B |
| --- | --- | --- | --- | --- | --- | --- | --- | --- |
| O a | 0.2345 | 0.8845 | 0.4034 | 0.0098 | 0.0257 | 0.0293 | 0.0216 | 1.70 |
| O a | 0.7997 | 0.6195 | 0.0947 | 0.0111 | 0.0167 | 0.0291 | 0.0189 | 1.50 |
| O a | 0.8876 | 0.9175 | 0.1986 | 0.0110 | 0.0216 | 0.0470 | 0.0265 | 2.10 |
| O a | 0.0967 | 0.5682 | 0.2961 | 0.0116 | 0.0147 | 0.0186 | 0.0150 | 1.18 |
| O a | 0.5090 | 0.6863 | 0.0943 | 0.0084 | 0.0245 | 0.1015 | 0.0448 | 3.54 |
| O a | 0.4543 | 0.7604 | 0.3541 | 0.0111 | 0.0186 | 0.0226 | 0.0174 | 1.38 |
| O a | 0.3011 | 0.8469 | 0.8706 | 0.0111 | 0.0167 | 0.0289 | 0.0189 | 1.49 |
| O a | 0.7230 | 0.6452 | 0.6434 | 0.0095 | 0.0133 | 0.0513 | 0.0247 | 1.95 |
| O a | 0.8621 | 0.8658 | 0.5286 | 0.0093 | 0.0173 | 0.0246 | 0.0171 | 1.35 |
| O a | 0.1320 | 0.6356 | 0.9896 | 0.0087 | 0.0179 | 0.0349 | 0.0205 | 1.62 |
| O a | 0.0139 | 0.6679 | 0.5622 | 0.0099 | 0.0198 | 0.0313 | 0.0203 | 1.61 |
| O a | 0.0079 | 0.8429 | 0.9363 | 0.0084 | 0.0245 | 0.1018 | 0.0449 | 3.54 |
| O a | 0.6329 | 0.5640 | 0.3363 | 0.0106 | 0.0166 | 0.0402 | 0.0225 | 1.78 |
| O a | 0.3867 | 0.9474 | 0.1683 | 0.0110 | 0.0216 | 0.0472 | 0.0266 | 2.10 |
| O a | 0.6308 | 0.7414 | 0.8862 | 0.0087 | 0.0179 | 0.0349 | 0.0205 | 1.62 |
| O a | 0.3972 | 0.7409 | 0.6018 | 0.0105 | 0.0136 | 0.0184 | 0.0141 | 1.12 |
| O a | 0.2246 | 0.3937 | 0.8963 | 0.0095 | 0.0133 | 0.0511 | 0.0246 | 1.94 |
| O a | 0.7467 | 0.1023 | 0.5982 | 0.0091 | 0.0173 | 0.0294 | 0.0186 | 1.47 |
| O a | 0.8876 | 0.4268 | 0.6945 | 0.0098 | 0.0125 | 0.0168 | 0.0130 | 1.03 |
| O a | 0.1309 | 0.0862 | 0.8145 | 0.0106 | 0.0166 | 0.0401 | 0.0225 | 1.77 |
| O a | 0.5301 | 0.2401 | 0.6405 | 0.0097 | 0.0143 | 0.0248 | 0.0163 | 1.28 |
| O a | 0.5125 | 0.3096 | 0.9173 | 0.0099 | 0.0198 | 0.0313 | 0.0204 | 1.61 |
| O a | 0.2476 | 0.3484 | 0.3536 | 0.0091 | 0.0173 | 0.0294 | 0.0186 | 1.47 |
| O a | 0.7329 | 0.1535 | 0.1338 | 0.0098 | 0.0257 | 0.0292 | 0.0216 | 1.70 |
| O a | 0.8979 | 0.3517 | 0.9912 | 0.0105 | 0.0136 | 0.0184 | 0.0141 | 1.12 |
| O a | 0.0939 | 0.1451 | 0.4951 | 0.0106 | 0.0250 | 0.0270 | 0.0209 | 1.65 |
| O a | 0.9550 | 0.1039 | 0.0126 | 0.0111 | 0.0186 | 0.0227 | 0.0175 | 1.38 |
| O a | 0.0304 | 0.3907 | 0.4902 | 0.0097 | 0.0142 | 0.0248 | 0.0162 | 1.28 |
| O a | 0.5981 | 0.0459 | 0.8180 | 0.0116 | 0.0147 | 0.0186 | 0.0150 | 1.18 |
| O a | 0.3876 | 0.4447 | 0.6780 | 0.0098 | 0.0125 | 0.0168 | 0.0130 | 1.03 |
| O a | 0.5936 | 0.2442 | 0.3949 | 0.0107 | 0.0251 | 0.0270 | 0.0209 | 1.65 |
| O a | 0.3622 | 0.2777 | 0.1161 | 0.0093 | 0.0173 | 0.0247 | 0.0171 | 1.35 |
| Cr a | 0.8071 | 0.6819 | 0.5137 | 0.0080 | 0.0094 | 0.0124 | 0.0099 | 0.79 |
| Cr a | 0.2151 | 0.8263 | 0.9970 | 0.0078 | 0.0104 | 0.0132 | 0.0104 | 0.82 |
| Cr a | 0.7151 | 0.7469 | 0.0764 | 0.0078 | 0.0104 | 0.0132 | 0.0105 | 0.83 |
| Cr a | 0.2874 | 0.7414 | 0.4143 | 0.0080 | 0.0102 | 0.0125 | 0.0103 | 0.81 |
| Cr a | 0.7877 | 0.1642 | 0.9918 | 0.0081 | 0.0102 | 0.0125 | 0.0103 | 0.81 |
| Cr a | 0.1913 | 0.3266 | 0.4982 | 0.0080 | 0.0103 | 0.0109 | 0.0097 | 0.77 |
| Cr a | 0.6909 | 0.2472 | 0.5764 | 0.0080 | 0.0104 | 0.0110 | 0.0098 | 0.77 |
| Cr a | 0.3069 | 0.2630 | 0.9323 | 0.0080 | 0.0094 | 0.0124 | 0.0099 | 0.79 |
| Ag a | 0.2267 | 0.0853 | 0.2545 | 0.0158 | 0.0205 | 0.0216 | 0.0193 | 1.52 |
| Ag a | 0.7629 | 0.3956 | 0.2626 | 0.0152 | 0.0191 | 0.0239 | 0.0194 | 1.53 |
| Ag a | 0.2638 | 0.0121 | 0.6471 | 0.0152 | 0.0191 | 0.0239 | 0.0194 | 1.53 |
| Ag a | 0.7266 | 0.0032 | 0.3363 | 0.0158 | 0.0204 | 0.0215 | 0.0192 | 1.52 |
| Ce a | 0.7393 | 0.4980 | 0.8391 | 0.0080 | 0.0099 | 0.0144 | 0.0108 | 0.85 |
| Ce a | 0.2393 | 0.5896 | 0.7492 | 0.0080 | 0.0099 | 0.0143 | 0.0107 | 0.85 |
| Ce a | 0.7747 | 0.9162 | 0.7461 | 0.0077 | 0.0102 | 0.0126 | 0.0102 | 0.80 |
| Ce a | 0.2754 | 0.4957 | 0.1671 | 0.0077 | 0.0102 | 0.0126 | 0.0102 | 0.80 |

| T (K) | Mean U of O | Mean U of Cr | Mean U of Ag | Mean U of Ce |
| --- | --- | --- | --- | --- |
| 0 | 0.0046 | 0.0017 | 0.0025 | 0.0013 |
| 100 | 0.0085 | 0.0038 | 0.0068 | 0.0037 |
| 200 | 0.0144 | 0.0069 | 0.0130 | 0.0070 |
| 300 | 0.0208 | 0.0101 | 0.0193 | 0.0105 |
| 400 | 0.0273 | 0.0133 | 0.0257 | 0.0139 |
| 600 | 0.0404 | 0.0199 | 0.0385 | 0.0208 |
| 900 | 0.0603 | 0.0297 | 0.0577 | 0.0311 |

#### The strongest X-ray line, worked through

For 2 0 0, d = 3.2963 Å, so 2θ = 27.03° and sin θ/λ = 0.1517 per Å. Each element's sum is over its atoms in the calculated cell of 48, and holds their phases and thermal factors.

| Element | f (electrons) | Sum, real part | Imaginary part |
| --- | --- | --- | --- |
| O | 6.44 | 2.015 | 0.030 |
| Cr | 19.96 | −6.450 | −0.026 |
| Ag | 41.06 | −3.756 | 0.234 |
| Ce | 49.45 | −3.811 | −0.342 |

Adding f times each sum gives |F| = 458.5 electrons. The line's strength is |F|² times the number of equivalent reflections, 2, times the Lorentz and polarisation factor (1 + cos²2θ)/(sin²θ·cos θ) = 33.8. Neutrons have the same form without the factor 1 + cos²2θ.

#### Lines

From 2θ = 3.1° to 70°, 317 distinct reflections reach 1% of the strongest for X-rays or for neutrons. These are the 150 strongest. Reflections that overlap are listed apart.

| h k l | d (Å) | 2θ (°) | Equivalents | X-ray F (electrons) | X-ray strength (strongest = 100) | Neutron F (fm) | Neutron strength (strongest = 100) |
| --- | --- | --- | --- | --- | --- | --- | --- |
| 0 1 1 | 5.3319 | 16.61 | 2 | 111.7 | 16.3 | 2.5 | 0.2 |
| 1 1 −1 | 4.8774 | 18.17 | 2 | 53.9 | 3.2 | 12.0 | 3.6 |
| 1 −1 1 | 4.8764 | 18.18 | 2 | 53.8 | 3.1 | 11.9 | 3.5 |
| 1 0 −2 | 4.8161 | 18.41 | 2 | 98.7 | 10.3 | 5.3 | 0.7 |
| 1 −2 0 | 4.8147 | 18.41 | 2 | 99.5 | 10.5 | 5.5 | 0.8 |
| 0 0 2 | 4.2952 | 20.66 | 2 | 108.5 | 9.8 | 14.0 | 3.8 |
| 0 2 0 | 4.2948 | 20.66 | 2 | 107.6 | 9.7 | 14.0 | 3.9 |
| −2 1 1 | 4.1161 | 21.57 | 2 | 88.8 | 6.0 | 20.1 | 7.3 |
| 0 2 −2 | 3.6240 | 24.54 | 2 | 230.6 | 31.0 | 29.0 | 11.8 |
| 2 0 −2 | 3.5797 | 24.85 | 2 | 103.2 | 6.1 | 22.3 | 6.8 |
| 2 −2 0 | 3.5787 | 24.86 | 2 | 103.2 | 6.0 | 22.3 | 6.8 |
| 2 0 0 | 3.2963 | 27.03 | 2 | 458.5 | 100.0 | 52.4 | 32.1 |
| −2 2 2 | 3.2214 | 27.67 | 2 | 83.7 | 3.2 | 9.1 | 0.9 |
| 1 2 −2 | 3.1761 | 28.07 | 2 | 424.3 | 79.0 | 51.0 | 28.2 |
| 1 −2 2 | 3.1755 | 28.08 | 2 | 424.3 | 79.0 | 51.3 | 28.5 |
| 1 1 −3 | 3.1591 | 28.23 | 2 | 58.0 | 1.5 | 35.6 | 13.6 |
| 1 −3 1 | 3.1582 | 28.23 | 2 | 58.3 | 1.5 | 35.6 | 13.6 |
| 2 1 −1 | 3.0008 | 29.75 | 2 | 133.4 | 6.9 | 16.5 | 2.6 |
| 2 −1 1 | 3.0003 | 29.75 | 2 | 133.5 | 6.9 | 16.3 | 2.6 |
| 0 1 −3 | 2.9974 | 29.78 | 2 | 19.2 | 0.1 | 23.1 | 5.2 |
| 1 2 0 | 2.9973 | 29.78 | 2 | 38.5 | 0.6 | 47.6 | 22.0 |
| 1 0 2 | 2.9972 | 29.78 | 2 | 36.7 | 0.5 | 47.7 | 22.1 |
| 0 3 −1 | 2.9971 | 29.79 | 2 | 19.3 | 0.1 | 23.7 | 5.4 |
| −1 1 3 | 2.9548 | 30.22 | 2 | 242.6 | 22.1 | 36.8 | 12.8 |
| −1 3 1 | 2.9543 | 30.23 | 2 | 244.5 | 22.4 | 36.5 | 12.6 |
| −2 1 3 | 2.9441 | 30.33 | 2 | 407.4 | 61.8 | 55.3 | 28.6 |
| −2 3 1 | 2.9434 | 30.34 | 2 | 406.6 | 61.5 | 55.3 | 28.7 |
| 0 0 3 | 2.8634 | 31.21 | 2 | 21.7 | 0.2 | 21.9 | 4.3 |
| 0 3 0 | 2.8632 | 31.21 | 2 | 22.1 | 0.2 | 21.5 | 4.1 |
| 2 1 −3 | 2.7204 | 32.90 | 2 | 33.8 | 0.4 | 59.4 | 28.4 |
| 2 −3 1 | 2.7196 | 32.91 | 2 | 33.6 | 0.4 | 59.1 | 28.1 |
| 0 2 2 | 2.6660 | 33.59 | 2 | 284.3 | 24.1 | 89.0 | 61.4 |
| 3 0 −2 | 2.5080 | 35.77 | 2 | 49.8 | 0.6 | 36.7 | 9.3 |
| 3 −2 0 | 2.5075 | 35.78 | 2 | 48.2 | 0.6 | 37.9 | 9.9 |
| 0 1 3 | 2.5022 | 35.86 | 2 | 278.9 | 20.1 | 14.1 | 1.4 |
| 0 3 1 | 2.5020 | 35.86 | 2 | 278.1 | 20.0 | 13.3 | 1.2 |
| −3 1 3 | 2.4828 | 36.15 | 2 | 164.3 | 6.9 | 39.9 | 10.8 |
| −3 3 1 | 2.4823 | 36.16 | 2 | 166.3 | 7.0 | 38.8 | 10.2 |
| 2 2 −2 | 2.4387 | 36.83 | 2 | 155.6 | 5.9 | 5.4 | 0.2 |
| 2 −2 2 | 2.4382 | 36.83 | 2 | 157.0 | 6.0 | 5.4 | 0.2 |
| 1 0 −4 | 2.4138 | 37.22 | 2 | 76.4 | 1.4 | 42.3 | 11.5 |
| 1 −4 0 | 2.4133 | 37.23 | 2 | 74.7 | 1.3 | 43.7 | 12.3 |
| 2 0 −4 | 2.4081 | 37.31 | 2 | 26.0 | 0.2 | 46.0 | 13.5 |
| 2 −4 0 | 2.4073 | 37.32 | 2 | 25.2 | 0.2 | 46.7 | 13.9 |
| −3 2 3 | 2.3839 | 37.70 | 2 | 20.5 | 0.1 | 26.7 | 4.5 |
| −3 3 2 | 2.3837 | 37.71 | 2 | 20.0 | 0.1 | 27.0 | 4.6 |
| 2 2 −1 | 2.3720 | 37.90 | 2 | 32.4 | 0.2 | 23.4 | 3.4 |
| 2 −1 2 | 2.3717 | 37.90 | 2 | 31.7 | 0.2 | 23.2 | 3.3 |
| 1 2 −4 | 2.2624 | 39.81 | 2 | 205.6 | 8.7 | 89.6 | 45.6 |
| 2 1 1 | 2.2622 | 39.81 | 2 | 192.6 | 7.6 | 100.1 | 56.8 |
| 1 −4 2 | 2.2620 | 39.82 | 2 | 205.6 | 8.7 | 89.8 | 45.7 |
| −2 3 3 | 2.2138 | 40.72 | 2 | 279.4 | 15.3 | 135.4 | 100.0 |
| 0 2 −4 | 2.2007 | 40.98 | 2 | 29.5 | 0.2 | 72.8 | 28.6 |
| 0 4 −2 | 2.2006 | 40.98 | 2 | 28.2 | 0.2 | 71.7 | 27.7 |
| 3 1 −2 | 2.1952 | 41.09 | 2 | 67.7 | 0.9 | 26.6 | 3.8 |
| 3 −2 1 | 2.1947 | 41.09 | 2 | 67.5 | 0.9 | 26.4 | 3.7 |
| 2 2 0 | 2.1596 | 41.79 | 2 | 182.7 | 6.2 | 72.6 | 27.4 |
| 2 0 2 | 2.1594 | 41.80 | 2 | 183.1 | 6.2 | 71.2 | 26.4 |
| 3 1 −3 | 2.1514 | 41.96 | 2 | 176.6 | 5.7 | 88.6 | 40.6 |
| 3 −3 1 | 2.1508 | 41.97 | 2 | 177.2 | 5.7 | 89.3 | 41.2 |
| 0 0 4 | 2.1476 | 42.04 | 2 | 59.2 | 0.6 | 28.8 | 4.3 |
| 0 4 0 | 2.1474 | 42.04 | 2 | 57.6 | 0.6 | 28.6 | 4.2 |
| −2 2 4 | 2.1174 | 42.67 | 2 | 74.7 | 1.0 | 44.1 | 9.8 |
| −2 4 2 | 2.1171 | 42.67 | 2 | 73.7 | 1.0 | 43.4 | 9.5 |
| 3 1 −1 | 2.1031 | 42.97 | 2 | 47.1 | 0.4 | 44.3 | 9.7 |
| 3 −1 1 | 2.1029 | 42.98 | 2 | 45.6 | 0.4 | 45.1 | 10.1 |
| 2 2 −4 | 2.0839 | 43.39 | 2 | 87.0 | 1.3 | 62.9 | 19.3 |
| 2 −4 2 | 2.0833 | 43.40 | 2 | 85.9 | 1.3 | 62.0 | 18.8 |
| −4 2 2 | 2.0580 | 43.96 | 2 | 15.0 | 0.0 | 45.5 | 9.9 |
| 1 1 3 | 1.9963 | 45.39 | 2 | 158.6 | 3.8 | 18.5 | 1.5 |
| 1 3 1 | 1.9963 | 45.39 | 2 | 162.1 | 4.0 | 19.6 | 1.7 |
| −4 1 3 | 1.9800 | 45.79 | 2 | 395.2 | 23.4 | 126.8 | 71.3 |
| −4 3 1 | 1.9796 | 45.80 | 2 | 394.4 | 23.3 | 126.0 | 70.4 |
| 2 3 −3 | 1.9488 | 46.56 | 2 | 48.9 | 0.3 | 54.9 | 13.0 |
| 2 −3 3 | 1.9484 | 46.57 | 2 | 48.2 | 0.3 | 54.1 | 12.6 |
| 1 4 −2 | 1.9478 | 46.59 | 2 | 168.3 | 4.1 | 59.0 | 15.0 |
| 1 −2 4 | 1.9477 | 46.59 | 2 | 168.9 | 4.1 | 59.0 | 15.0 |
| 1 1 −5 | 1.9361 | 46.89 | 2 | 407.4 | 23.6 | 105.0 | 47.0 |
| 1 −5 1 | 1.9357 | 46.90 | 2 | 407.3 | 23.6 | 104.9 | 46.9 |
| −4 1 1 | 1.9355 | 46.91 | 2 | 157.5 | 3.5 | 50.9 | 11.0 |
| 2 1 −5 | 1.9331 | 46.97 | 2 | 4.3 | 0.0 | 32.6 | 4.5 |
| 2 −5 1 | 1.9325 | 46.98 | 2 | 2.2 | 0.0 | 32.7 | 4.6 |
| 2 3 −1 | 1.9191 | 47.33 | 2 | 67.2 | 0.6 | 36.5 | 5.6 |
| 2 −1 3 | 1.9190 | 47.33 | 2 | 68.2 | 0.6 | 36.5 | 5.6 |
| −4 3 3 | 1.9049 | 47.71 | 2 | 173.3 | 4.1 | 14.9 | 0.9 |
| 3 2 −2 | 1.8792 | 48.40 | 2 | 310.4 | 12.8 | 61.4 | 15.2 |
| 3 −2 2 | 1.8789 | 48.41 | 2 | 310.3 | 12.7 | 62.2 | 15.6 |
| −3 1 5 | 1.8478 | 49.27 | 2 | 182.0 | 4.2 | 54.5 | 11.6 |
| −3 5 1 | 1.8473 | 49.29 | 2 | 183.4 | 4.3 | 55.3 | 12.0 |
| 0 4 −4 | 1.8120 | 50.31 | 2 | 209.6 | 5.3 | 28.2 | 3.0 |
| 1 0 4 | 1.8018 | 50.62 | 2 | 256.6 | 7.9 | 100.2 | 37.6 |
| 1 4 0 | 1.8018 | 50.62 | 2 | 256.0 | 7.8 | 99.1 | 36.8 |
| 0 1 −5 | 1.7903 | 50.97 | 2 | 58.3 | 0.4 | 49.0 | 8.9 |
| 0 5 −1 | 1.7902 | 50.97 | 2 | 61.2 | 0.4 | 49.6 | 9.1 |
| 3 1 −5 | 1.7834 | 51.18 | 2 | 377.6 | 16.6 | 72.1 | 19.1 |
| 3 −5 1 | 1.7828 | 51.20 | 2 | 378.3 | 16.7 | 72.8 | 19.5 |
| 0 3 3 | 1.7773 | 51.37 | 2 | 169.2 | 3.3 | 26.0 | 2.5 |
| 1 4 −4 | 1.7473 | 52.32 | 2 | 277.0 | 8.5 | 32.2 | 3.7 |
| 1 −4 4 | 1.7471 | 52.32 | 2 | 277.5 | 8.5 | 32.4 | 3.7 |
| 0 3 −5 | 1.7157 | 53.36 | 2 | 82.2 | 0.7 | 32.0 | 3.5 |
| 0 5 −3 | 1.7156 | 53.36 | 2 | 82.8 | 0.7 | 31.6 | 3.4 |
| 4 0 0 | 1.6481 | 55.73 | 2 | 261.0 | 6.5 | 29.3 | 2.7 |
| 2 2 2 | 1.6460 | 55.81 | 2 | 280.8 | 7.5 | 77.1 | 19.0 |
| −2 4 4 | 1.6178 | 56.87 | 2 | 253.2 | 5.9 | 10.1 | 0.3 |
| −4 4 4 | 1.6107 | 57.14 | 2 | 297.0 | 8.0 | 4.3 | 0.1 |
| 3 0 −6 | 1.6054 | 57.35 | 2 | 15.7 | 0.0 | 43.2 | 5.7 |
| 2 3 1 | 1.6051 | 57.36 | 2 | 188.1 | 3.2 | 24.4 | 1.8 |
| 2 1 3 | 1.6051 | 57.36 | 2 | 190.0 | 3.2 | 25.0 | 1.9 |
| 3 −6 0 | 1.6049 | 57.37 | 2 | 16.7 | 0.0 | 43.3 | 5.7 |
| 0 1 5 | 1.5958 | 57.72 | 2 | 26.4 | 0.1 | 33.2 | 3.3 |
| 0 5 1 | 1.5957 | 57.73 | 2 | 22.4 | 0.0 | 34.2 | 3.5 |
| 1 5 −3 | 1.5875 | 58.06 | 2 | 39.1 | 0.1 | 32.1 | 3.1 |
| 1 −3 5 | 1.5874 | 58.06 | 2 | 39.2 | 0.1 | 32.3 | 3.1 |
| −2 3 5 | 1.5790 | 58.40 | 2 | 191.2 | 3.2 | 36.0 | 3.9 |
| −2 5 3 | 1.5789 | 58.40 | 2 | 189.9 | 3.1 | 36.5 | 4.0 |
| 1 −1 5 | 1.5748 | 58.57 | 2 | 277.8 | 6.6 | 69.4 | 14.3 |
| 1 5 −1 | 1.5748 | 58.57 | 2 | 277.5 | 6.6 | 69.1 | 14.2 |
| −3 2 6 | 1.5131 | 61.21 | 2 | 257.6 | 5.2 | 44.1 | 5.4 |
| −3 6 2 | 1.5127 | 61.22 | 2 | 258.7 | 5.2 | 43.4 | 5.2 |
| 4 2 −2 | 1.5004 | 61.78 | 2 | 55.2 | 0.2 | 62.5 | 10.7 |
| 4 −2 2 | 1.5002 | 61.79 | 2 | 57.2 | 0.2 | 62.2 | 10.6 |
| 4 0 −6 | 1.4961 | 61.98 | 2 | 49.1 | 0.2 | 51.9 | 7.3 |
| 4 −6 0 | 1.4956 | 62.00 | 2 | 49.1 | 0.2 | 51.8 | 7.3 |
| 3 2 −6 | 1.4946 | 62.05 | 2 | 39.4 | 0.1 | 43.6 | 5.2 |
| 3 −6 2 | 1.4942 | 62.07 | 2 | 38.7 | 0.1 | 43.5 | 5.2 |
| −5 2 5 | 1.4870 | 62.40 | 2 | 61.1 | 0.3 | 35.3 | 3.4 |
| −5 5 2 | 1.4868 | 62.41 | 2 | 61.1 | 0.3 | 34.6 | 3.2 |
| −1 1 6 | 1.4850 | 62.49 | 2 | 32.2 | 0.1 | 34.0 | 3.1 |
| 1 2 4 | 1.4730 | 63.06 | 2 | 59.5 | 0.3 | 68.6 | 12.5 |
| 1 4 2 | 1.4730 | 63.06 | 2 | 60.0 | 0.3 | 68.8 | 12.6 |
| −5 3 5 | 1.4508 | 64.14 | 2 | 14.5 | 0.0 | 44.8 | 5.2 |
| −5 5 3 | 1.4506 | 64.15 | 2 | 11.0 | 0.0 | 46.8 | 5.7 |
| 1 5 −5 | 1.4159 | 65.92 | 2 | 29.7 | 0.1 | 51.5 | 6.6 |
| 1 −5 5 | 1.4157 | 65.93 | 2 | 29.4 | 0.1 | 52.1 | 6.8 |
| 1 4 −6 | 1.4144 | 66.00 | 2 | 29.0 | 0.1 | 54.2 | 7.3 |
| 1 −6 4 | 1.4142 | 66.01 | 2 | 28.5 | 0.1 | 55.5 | 7.7 |
| 3 4 −4 | 1.3982 | 66.86 | 2 | 207.9 | 2.8 | 41.7 | 4.3 |
| 3 −4 4 | 1.3979 | 66.88 | 2 | 207.9 | 2.8 | 40.2 | 3.9 |
| −6 3 3 | 1.3720 | 68.31 | 2 | 174.3 | 1.9 | 45.9 | 5.0 |
| −3 1 7 | 1.3711 | 68.36 | 2 | 181.3 | 2.0 | 80.6 | 15.4 |
| −5 2 6 | 1.3708 | 68.38 | 2 | 284.1 | 4.9 | 84.3 | 16.8 |
| −3 7 1 | 1.3708 | 68.38 | 2 | 180.6 | 2.0 | 80.9 | 15.5 |
| −5 6 2 | 1.3705 | 68.40 | 2 | 285.1 | 5.0 | 84.0 | 16.7 |
| 1 6 −2 | 1.3653 | 68.69 | 2 | 157.2 | 1.5 | 36.5 | 3.1 |
| 5 1 −5 | 1.3531 | 69.40 | 2 | 289.9 | 5.0 | 82.4 | 15.8 |
| 5 −5 1 | 1.3528 | 69.42 | 2 | 290.5 | 5.0 | 83.1 | 16.0 |
| −6 2 4 | 1.3482 | 69.69 | 2 | 35.3 | 0.1 | 38.8 | 3.5 |
| −6 4 2 | 1.3480 | 69.70 | 2 | 35.6 | 0.1 | 38.2 | 3.4 |
| −2 1 7 | 1.3444 | 69.92 | 2 | 23.2 | 0.0 | 61.7 | 8.8 |
| −2 7 1 | 1.3441 | 69.93 | 2 | 19.7 | 0.0 | 60.2 | 8.3 |

### Limits

As a test, six supercells were drawn from the harmonic phonons' own distribution of displacements, with zero-point motion. This is the rms force that the harmonic constants miss in them, as a share of the whole, at the first of 100, 300 and 600 K where it passes 40%. The test's supercell is smaller than the phonons', and has harmonic constants of its own. A large share need not shift an element's mean frequency much.

| T (K) | All atoms of ordering F2-1 | O | Cr | Ag | Ce |
| --- | --- | --- | --- | --- | --- |
| 300 | 26% | 28% | 22% | 47% | 32% |

| T (K) | All atoms of ordering F2-3 | O | Cr | Ag | Ce |
| --- | --- | --- | --- | --- | --- |
| 300 | 29% | 32% | 24% | 48% | 32% |
| 600 | 44% | 49% | 34% | 65% | 49% |

Texture, absorption, anomalous scattering and diffuse scattering are left out. Each ordering is periodic, so lines that come only from its order would be weaker, broader or absent in a disordered sample. The neutron pattern is the nuclei's alone, with no magnetic lines. With the force constants interpolated between the supercell's own wave vectors, ordering F2-3 has imaginary modes down to 0.16i THz, which are left out of any sum that meets them. At q = (0, 1/2, 1/2) in the conventional cell's reciprocal axes, interpolation gives 0.16i THz, and a supercell that holds that wave vector gives 0.12i THz. So the potential has a weak instability there, and values that hang on the lowest modes are unsure. For Ag in ordering F2-1 47% of the rms force isn't harmonic at 300 K, so that element's motion is rough from there. In ordering F2-3 44% of the rms force at 600 K isn't harmonic, so its values at that temperature and above are rough. For Ag in ordering F2-3 48% of the rms force isn't harmonic at 300 K, so that element's motion is rough from there. No separate long-range electric term is added to the phonons, so the splitting of longitudinal from transverse optical modes is missing at Γ and rough near it.

DFT did not finish relaxing ordering F2-1, so its peaks' angles, and their shifts in the learned potential's cell, are for a cell that isn't at DFT's minimum.

## Local structure and the atoms' vibrations of polymorph F2

The phonons here are calculated in the learned interatomic potential that was used for the structure search.

Total scattering and X-ray absorption fine structure see distances between atoms, blurred by vibration. Neighbours tend to move together, so the blur is less than their separate motions would give. For two atoms joined by the unit vector d, the mean square relative displacement is σ² = d·U₁·d + d·U₂·d − 2⟨(d·u₁)(d·u₂)⟩, where U is an atom's own mean square displacement and the last term is summed over all the phonons with their phases.

Polymorph F2 is an ensemble of orderings. This covers ordering F2-1 (P-1, 48 atoms) and ordering F2-3 (P1, 48 atoms), which stand for 88% and 11% of its weight at 300 K, each for itself and for any uncalculated orderings that are assigned to it.

### Ordering F2-1

The phonons are the learned potential's, from a supercell of 3264 atoms and a mesh of 8×6×6 wave vectors. Distances are those of its static structure, with no thermal expansion.

#### Near contacts

Each row is a set of contacts that symmetry makes equal, in the first shell of its two elements. Two elements are listed if their shortest distance is within 1.25 times the larger of their nearest-neighbour distances. A shell ends at the widest gap in their distances that begins within 1.35 times the shortest. σ² is in Å². The last column is the share of the two atoms' separate motion at 300 K that their moving together removes.

| Pair | Length (Å) | In the primitive cell | σ² at 20 K | σ² at 100 K | σ² at 200 K | σ² at 300 K | σ² at 450 K | σ² at 600 K | Correlation |
| --- | --- | --- | --- | --- | --- | --- | --- | --- | --- |
| Cr–O | 1.613 | 2 | 0.0015 | 0.0015 | 0.0015 | 0.0015 | 0.0017 | 0.0019 | 91% |
| Cr–O | 1.620 | 2 | 0.0015 | 0.0015 | 0.0015 | 0.0016 | 0.0017 | 0.0020 | 92% |
| Cr–O | 1.631 | 2 | 0.0015 | 0.0015 | 0.0015 | 0.0016 | 0.0017 | 0.0020 | 90% |
| Cr–O | 1.635 | 2 | 0.0015 | 0.0016 | 0.0016 | 0.0016 | 0.0018 | 0.0021 | 92% |
| Cr–O | 1.638 | 2 | 0.0015 | 0.0016 | 0.0016 | 0.0017 | 0.0018 | 0.0021 | 91% |
| Cr–O | 1.641 | 2 | 0.0016 | 0.0016 | 0.0016 | 0.0017 | 0.0019 | 0.0021 | 92% |
| Cr–O | 1.643 | 2 | 0.0016 | 0.0016 | 0.0016 | 0.0016 | 0.0018 | 0.0021 | 90% |
| Cr–O | 1.645 | 2 | 0.0016 | 0.0016 | 0.0016 | 0.0017 | 0.0019 | 0.0021 | 90% |
| Cr–O | 1.647 | 2 | 0.0016 | 0.0016 | 0.0016 | 0.0017 | 0.0019 | 0.0022 | 91% |
| Cr–O | 1.647 | 2 | 0.0016 | 0.0016 | 0.0016 | 0.0017 | 0.0019 | 0.0022 | 92% |
| Cr–O | 1.657 | 2 | 0.0016 | 0.0016 | 0.0016 | 0.0017 | 0.0019 | 0.0022 | 88% |
| Cr–O | 1.665 | 2 | 0.0016 | 0.0016 | 0.0017 | 0.0018 | 0.0020 | 0.0023 | 90% |
| Cr–O | 1.668 | 2 | 0.0016 | 0.0016 | 0.0017 | 0.0018 | 0.0020 | 0.0023 | 89% |
| Cr–O | 1.680 | 2 | 0.0017 | 0.0017 | 0.0017 | 0.0018 | 0.0021 | 0.0024 | 89% |
| Cr–O | 1.685 | 2 | 0.0017 | 0.0017 | 0.0018 | 0.0018 | 0.0021 | 0.0024 | 87% |
| Cr–O | 1.705 | 2 | 0.0018 | 0.0018 | 0.0018 | 0.0020 | 0.0022 | 0.0026 | 88% |
| Ag–O | 2.401 | 2 | 0.0043 | 0.0061 | 0.0097 | 0.0137 | 0.0199 | 0.0262 | 49% |
| Ag–O | 2.403 | 2 | 0.0044 | 0.0061 | 0.0096 | 0.0135 | 0.0196 | 0.0258 | 52% |
| Ag–O | 2.490 | 2 | 0.0053 | 0.0088 | 0.0149 | 0.0215 | 0.0315 | 0.0417 | 35% |
| Ag–O | 2.520 | 2 | 0.0062 | 0.0097 | 0.0163 | 0.0235 | 0.0345 | 0.0456 | 38% |
| Ag–O | 2.541 | 2 | 0.0070 | 0.0105 | 0.0176 | 0.0253 | 0.0372 | 0.0492 | 31% |
| Ag–O | 2.545 | 2 | 0.0060 | 0.0097 | 0.0167 | 0.0241 | 0.0354 | 0.0469 | 26% |
| Ag–O | 2.546 | 2 | 0.0064 | 0.0106 | 0.0182 | 0.0264 | 0.0389 | 0.0515 | 39% |
| Ag–O | 2.569 | 2 | 0.0064 | 0.0099 | 0.0164 | 0.0235 | 0.0346 | 0.0457 | 31% |
| Ag–O | 2.582 | 2 | 0.0068 | 0.0104 | 0.0173 | 0.0249 | 0.0365 | 0.0483 | 26% |
| Ag–O | 2.596 | 2 | 0.0065 | 0.0120 | 0.0212 | 0.0309 | 0.0457 | 0.0605 | 17% |
| Ag–O | 2.640 | 2 | 0.0058 | 0.0100 | 0.0173 | 0.0251 | 0.0369 | 0.0488 | 21% |
| Ag–O | 2.664 | 2 | 0.0074 | 0.0119 | 0.0204 | 0.0294 | 0.0434 | 0.0575 | 21% |
| Ag–O | 2.695 | 2 | 0.0091 | 0.0163 | 0.0291 | 0.0425 | 0.0629 | 0.0835 | 20% |
| Ag–O | 2.822 | 2 | 0.0075 | 0.0133 | 0.0232 | 0.0337 | 0.0499 | 0.0661 | 11% |
| Ag–O | 2.912 | 2 | 0.0083 | 0.0138 | 0.0241 | 0.0350 | 0.0518 | 0.0687 | 25% |
| Ag–O | 2.923 | 2 | 0.0083 | 0.0149 | 0.0264 | 0.0384 | 0.0569 | 0.0755 | 10% |
| Ce–O | 2.419 | 2 | 0.0030 | 0.0034 | 0.0047 | 0.0061 | 0.0086 | 0.0111 | 63% |
| Ce–O | 2.441 | 2 | 0.0032 | 0.0037 | 0.0051 | 0.0068 | 0.0096 | 0.0125 | 62% |
| Ce–O | 2.458 | 2 | 0.0035 | 0.0041 | 0.0059 | 0.0079 | 0.0113 | 0.0147 | 55% |
| Ce–O | 2.458 | 2 | 0.0042 | 0.0047 | 0.0065 | 0.0087 | 0.0123 | 0.0160 | 62% |
| Ce–O | 2.460 | 2 | 0.0040 | 0.0044 | 0.0059 | 0.0079 | 0.0111 | 0.0144 | 56% |
| Ce–O | 2.465 | 2 | 0.0039 | 0.0045 | 0.0062 | 0.0083 | 0.0118 | 0.0154 | 61% |
| Ce–O | 2.482 | 2 | 0.0036 | 0.0041 | 0.0057 | 0.0076 | 0.0107 | 0.0140 | 58% |
| Ce–O | 2.485 | 2 | 0.0037 | 0.0043 | 0.0061 | 0.0083 | 0.0118 | 0.0154 | 59% |
| Ce–O | 2.513 | 2 | 0.0034 | 0.0040 | 0.0057 | 0.0076 | 0.0108 | 0.0140 | 57% |
| Ce–O | 2.526 | 2 | 0.0038 | 0.0045 | 0.0065 | 0.0089 | 0.0126 | 0.0165 | 52% |
| Ce–O | 2.544 | 2 | 0.0047 | 0.0056 | 0.0081 | 0.0111 | 0.0159 | 0.0209 | 53% |
| Ce–O | 2.546 | 2 | 0.0043 | 0.0051 | 0.0072 | 0.0098 | 0.0140 | 0.0183 | 50% |
| Ce–O | 2.552 | 2 | 0.0051 | 0.0061 | 0.0090 | 0.0124 | 0.0179 | 0.0235 | 47% |
| Ce–O | 2.564 | 2 | 0.0043 | 0.0058 | 0.0092 | 0.0129 | 0.0186 | 0.0245 | 43% |
| Ce–O | 2.571 | 2 | 0.0051 | 0.0061 | 0.0090 | 0.0125 | 0.0180 | 0.0236 | 45% |
| Ce–O | 2.574 | 2 | 0.0053 | 0.0065 | 0.0097 | 0.0135 | 0.0195 | 0.0256 | 40% |
| Ce–O | 2.601 | 2 | 0.0057 | 0.0072 | 0.0112 | 0.0157 | 0.0227 | 0.0300 | 42% |
| Ce–O | 2.621 | 2 | 0.0057 | 0.0073 | 0.0113 | 0.0159 | 0.0231 | 0.0304 | 37% |

Where a shell is narrow, a measurement sees its thermal σ² and the static variance of its lengths added together. By kind, and split at any gap of over 0.2 Å, these are:

| Pair | Contacts in the primitive cell | Mean length (Å) | Static variance (Å²) | Thermal σ² at 20 K (Å²) | At 300 K | Range of lengths (Å) | Range of σ² at 300 K |
| --- | --- | --- | --- | --- | --- | --- | --- |
| Cr–O | 32 | 1.651 | 0.0006 | 0.0016 | 0.0017 | 1.613 to 1.705 | 0.0015 to 0.0020 |
| Ag–O | 32 | 2.616 | 0.0231 | 0.0066 | 0.0270 | 2.401 to 2.923 | 0.0135 to 0.0425 |
| Ce–O | 36 | 2.516 | 0.0033 | 0.0042 | 0.0101 | 2.419 to 2.621 | 0.0061 to 0.0159 |

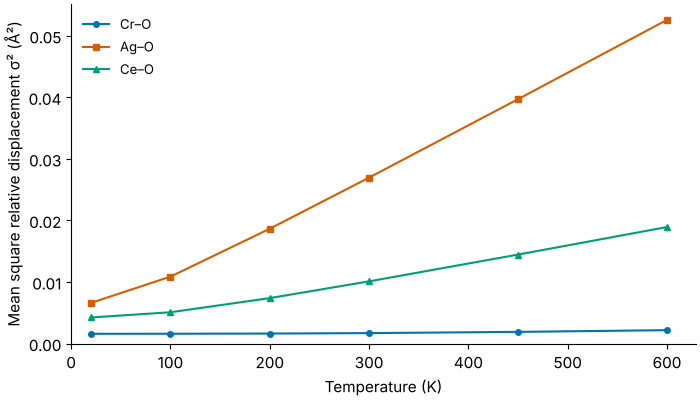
The mean σ² of each kind of near contact in ordering F2-1. A stiff bond has a small value that rises slowly.

#### Pair distribution

Every pair within 13.5 Å adds a Gaussian of variance σ² at its distance. With ρᵢⱼ(r) the pairs of two elements per Å and per atom, each counted from both of its atoms, ρ the atoms per Å³ and w an element's weight, G(r) = Σ wᵢ·wⱼ·ρᵢⱼ(r)/(⟨w⟩²·r) − 4πr·ρ. Here ρ = 1/13.397. For X-rays w is taken as the atomic number, and for neutrons it is the natural element's scattering length in pymatgen's table. At 300 K, in 1/Å²:

| r (Å) | X-rays | neutrons |
| --- | --- | --- |
| 1.20 | −1.13 | −1.13 |
| 1.30 | −1.22 | −1.22 |
| 1.40 | −1.31 | −1.31 |
| 1.50 | −1.39 | −1.39 |
| 1.60 | 0.90 | 1.49 |
| 1.70 | 0.57 | 1.10 |
| 1.80 | −1.65 | −1.64 |
| 1.90 | −1.78 | −1.78 |
| 2.00 | −1.87 | −1.87 |
| 2.10 | −1.94 | −1.94 |
| 2.20 | −1.87 | −1.88 |
| 2.30 | −1.18 | −1.31 |
| 2.40 | 0.74 | 0.20 |
| 2.50 | 1.93 | 1.81 |
| 2.60 | 1.08 | 3.05 |
| 2.70 | −0.08 | 4.09 |
| 2.80 | −1.08 | 2.60 |
| 2.90 | −1.71 | 0.66 |
| 3.00 | −1.94 | −0.20 |
| 3.10 | −1.60 | −0.63 |
| 3.20 | 0.31 | −0.60 |
| 3.30 | 0.32 | −0.72 |
| 3.40 | −0.80 | −1.00 |
| 3.50 | −0.69 | −1.10 |
| 3.60 | −0.40 | −1.09 |
| 3.70 | 0.12 | −0.95 |
| 3.80 | 1.48 | −0.64 |
| 3.90 | 2.63 | −0.28 |
| 4.00 | 2.33 | −0.05 |
| 4.10 | 2.31 | 0.24 |
| 4.20 | 3.01 | 0.70 |
| 4.30 | 3.65 | 1.14 |
| 4.40 | 3.04 | 1.19 |
| 4.50 | 1.38 | 0.88 |
| 4.60 | −0.20 | 0.56 |
| 4.70 | −1.31 | 0.31 |
| 4.80 | −1.89 | 0.12 |
| 4.90 | −2.03 | 0.01 |
| 5.00 | −2.19 | −0.22 |
| 5.10 | −2.39 | −0.51 |
| 5.20 | −2.33 | −0.57 |
| 5.30 | −1.99 | −0.42 |
| 5.40 | −1.46 | −0.19 |
| 5.50 | −0.96 | −0.07 |
| 5.60 | −0.42 | −0.11 |
| 5.70 | 0.11 | −0.22 |
| 5.80 | 0.73 | −0.26 |
| 5.90 | 1.05 | −0.22 |
| 6.00 | 0.30 | −0.26 |
| 6.10 | −0.59 | −0.45 |
| 6.20 | −0.95 | −0.63 |
| 6.30 | −0.91 | −0.53 |
| 6.40 | −0.56 | −0.17 |
| 6.50 | −0.06 | 0.15 |
| 6.60 | 0.45 | 0.32 |
| 6.70 | 1.31 | 0.52 |
| 6.80 | 2.10 | 0.74 |
| 6.90 | 2.16 | 0.83 |
| 7.00 | 1.80 | 0.81 |
| 7.10 | 1.80 | 0.75 |
| 7.20 | 1.94 | 0.67 |
| 7.30 | 1.32 | 0.50 |
| 7.40 | −0.14 | 0.10 |
| 7.50 | −1.52 | −0.47 |
| 7.60 | −2.05 | −0.89 |
| 7.70 | −1.67 | −0.89 |
| 7.80 | −0.50 | −0.45 |
| 7.90 | 0.85 | 0.15 |
| 8.00 | 1.30 | 0.52 |

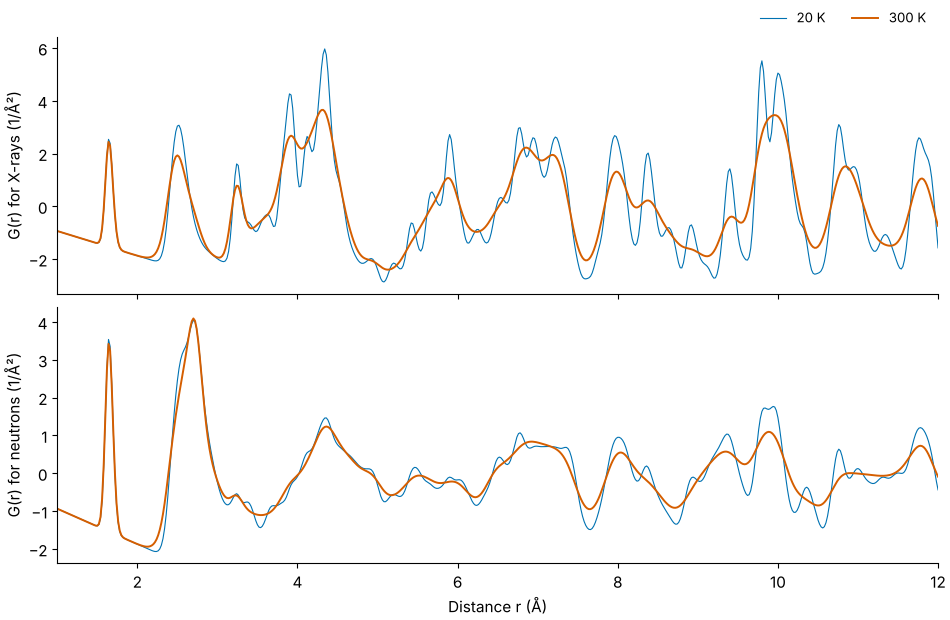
The reduced pair distribution function of ordering F2-1 at 20 and 300 K, weighted for X-rays and for neutrons. The peaks' widths come from harmonic vibration alone, with no instrument's blur.

#### Kinetic energies and isotopes

An atom's kinetic energy K is half of its share of every mode's energy, and its mean force constant is its mass times its mean square angular frequency. K exceeds the classical 3kT/2 by an amount that, when hot, goes as the force constant over the mass, so among one element's sites the stiffest draws the heavy isotopes most. Modes too soft to count elsewhere are given their classical energy here. For a nominal isotope one unit heavier than the element's mean mass m, whether or not it has one, ln β = (K/kT − 3/2)/(m + 1), to first order in the mass. For the first site below at 300 K that is (55.019/25.852 − 1.5)/(16.00 + 1) = 36.96×10⁻³. Between two phases at equilibrium the difference of their 1000 ln β is the vibrational part of the fractionation, per thousand. In the heaviest elements the nucleus's size matters more.

| Element | Atoms | Nearest neighbour (Å) | K at 20 K (meV) | K at 300 K | K at 600 K | Force constant (N/m) | 1000 ln β at 300 K | At 600 K |
| --- | --- | --- | --- | --- | --- | --- | --- | --- |
| O | 2 | 1.641 | 39.075 | 55.019 | 86.860 | 250 | 36.96 | 10.59 |
| O | 2 | 1.657 | 37.158 | 53.818 | 86.150 | 231 | 34.22 | 9.78 |
| O | 2 | 1.647 | 39.435 | 54.915 | 86.772 | 247 | 36.72 | 10.49 |
| O | 2 | 1.643 | 39.169 | 54.884 | 86.783 | 248 | 36.65 | 10.50 |
| O | 2 | 1.635 | 42.270 | 56.595 | 87.752 | 274 | 40.54 | 11.60 |
| O | 2 | 1.631 | 39.316 | 55.444 | 87.202 | 261 | 37.92 | 10.97 |
| O | 2 | 1.705 | 39.291 | 54.160 | 86.156 | 228 | 35.00 | 9.78 |
| O | 2 | 1.613 | 37.574 | 54.872 | 86.945 | 255 | 36.62 | 10.68 |
| O | 2 | 1.685 | 39.082 | 54.097 | 86.160 | 229 | 34.86 | 9.79 |
| O | 2 | 1.647 | 39.329 | 54.984 | 86.818 | 249 | 36.88 | 10.54 |
| O | 2 | 1.668 | 40.926 | 55.511 | 87.045 | 254 | 38.08 | 10.80 |
| O | 2 | 1.620 | 37.723 | 54.819 | 86.862 | 252 | 36.50 | 10.59 |
| O | 2 | 1.638 | 40.427 | 55.543 | 87.172 | 259 | 38.15 | 10.94 |
| O | 2 | 1.645 | 37.878 | 54.280 | 86.431 | 238 | 35.27 | 10.10 |
| O | 2 | 1.665 | 38.360 | 54.087 | 86.226 | 232 | 34.84 | 9.86 |
| O | 2 | 1.680 | 39.103 | 54.332 | 86.329 | 234 | 35.39 | 9.98 |
| Cr | 2 | 1.613 | 40.630 | 56.995 | 88.158 | 933 | 13.30 | 3.87 |
| Cr | 2 | 1.620 | 40.029 | 56.713 | 87.975 | 916 | 13.09 | 3.80 |
| Cr | 2 | 1.635 | 40.464 | 56.979 | 88.124 | 928 | 13.28 | 3.86 |
| Cr | 2 | 1.631 | 40.744 | 57.191 | 88.276 | 943 | 13.44 | 3.91 |
| Ag | 2 | 2.490 | 6.364 | 39.154 | 77.745 | 33 | 0.13 | 0.03 |
| Ag | 2 | 2.401 | 6.888 | 39.230 | 77.784 | 39 | 0.16 | 0.04 |
| Ce | 2 | 2.458 | 11.853 | 40.252 | 78.306 | 168 | 0.40 | 0.10 |
| Ce | 2 | 2.419 | 11.753 | 40.239 | 78.301 | 167 | 0.40 | 0.10 |

### Ordering F2-3

The phonons are the learned potential's, from a supercell of 3264 atoms and a mesh of 8×6×6 wave vectors. Distances are those of its static structure, with no thermal expansion.

#### Near contacts

Each row is a set of contacts that symmetry makes equal, in the first shell of its two elements. Two elements are listed if their shortest distance is within 1.25 times the larger of their nearest-neighbour distances. A shell ends at the widest gap in their distances that begins within 1.35 times the shortest. σ² is in Å². The last column is the share of the two atoms' separate motion at 300 K that their moving together removes.

| Pair | Length (Å) | In the primitive cell | σ² at 20 K | σ² at 100 K | σ² at 200 K | σ² at 300 K | σ² at 450 K | σ² at 600 K | Correlation |
| --- | --- | --- | --- | --- | --- | --- | --- | --- | --- |
| Cr–O | 1.610 | 2 | 0.0015 | 0.0015 | 0.0015 | 0.0015 | 0.0016 | 0.0019 | 94% |
| Cr–O | 1.621 | 2 | 0.0015 | 0.0015 | 0.0015 | 0.0016 | 0.0017 | 0.0019 | 93% |
| Cr–O | 1.624 | 2 | 0.0015 | 0.0015 | 0.0015 | 0.0016 | 0.0017 | 0.0020 | 91% |
| Cr–O | 1.635 | 2 | 0.0015 | 0.0015 | 0.0016 | 0.0016 | 0.0018 | 0.0020 | 91% |
| Cr–O | 1.642 | 2 | 0.0015 | 0.0016 | 0.0016 | 0.0017 | 0.0020 | 0.0022 | 91% |
| Cr–O | 1.643 | 2 | 0.0016 | 0.0016 | 0.0016 | 0.0017 | 0.0019 | 0.0022 | 91% |
| Cr–O | 1.643 | 2 | 0.0016 | 0.0016 | 0.0016 | 0.0017 | 0.0019 | 0.0021 | 93% |
| Cr–O | 1.645 | 2 | 0.0016 | 0.0016 | 0.0016 | 0.0017 | 0.0019 | 0.0022 | 92% |
| Cr–O | 1.646 | 2 | 0.0016 | 0.0016 | 0.0016 | 0.0017 | 0.0019 | 0.0022 | 93% |
| Cr–O | 1.646 | 2 | 0.0016 | 0.0016 | 0.0016 | 0.0017 | 0.0019 | 0.0022 | 92% |
| Cr–O | 1.647 | 2 | 0.0016 | 0.0016 | 0.0016 | 0.0017 | 0.0019 | 0.0022 | 92% |
| Cr–O | 1.661 | 2 | 0.0016 | 0.0016 | 0.0017 | 0.0017 | 0.0019 | 0.0022 | 90% |
| Cr–O | 1.675 | 2 | 0.0017 | 0.0017 | 0.0018 | 0.0019 | 0.0021 | 0.0025 | 91% |
| Cr–O | 1.685 | 2 | 0.0017 | 0.0017 | 0.0018 | 0.0019 | 0.0022 | 0.0026 | 91% |
| Cr–O | 1.700 | 2 | 0.0018 | 0.0018 | 0.0018 | 0.0019 | 0.0022 | 0.0026 | 90% |
| Cr–O | 1.701 | 2 | 0.0018 | 0.0018 | 0.0019 | 0.0021 | 0.0025 | 0.0030 | 89% |
| Ag–O | 2.439 | 2 | 0.0048 | 0.0073 | 0.0120 | 0.0171 | 0.0249 | 0.0329 | 49% |
| Ag–O | 2.448 | 2 | 0.0059 | 0.0102 | 0.0177 | 0.0255 | 0.0376 | 0.0498 | 55% |
| Ag–O | 2.473 | 2 | 0.0058 | 0.0087 | 0.0146 | 0.0209 | 0.0306 | 0.0404 | 54% |
| Ag–O | 2.510 | 2 | 0.0052 | 0.0081 | 0.0136 | 0.0194 | 0.0284 | 0.0375 | 40% |
| Ag–O | 2.515 | 2 | 0.0067 | 0.0104 | 0.0174 | 0.0250 | 0.0367 | 0.0486 | 41% |
| Ag–O | 2.526 | 2 | 0.0070 | 0.0108 | 0.0181 | 0.0261 | 0.0383 | 0.0507 | 37% |
| Ag–O | 2.544 | 2 | 0.0062 | 0.0114 | 0.0201 | 0.0292 | 0.0431 | 0.0571 | 20% |
| Ag–O | 2.547 | 2 | 0.0062 | 0.0091 | 0.0150 | 0.0213 | 0.0312 | 0.0413 | 35% |
| Ag–O | 2.553 | 2 | 0.0058 | 0.0096 | 0.0164 | 0.0237 | 0.0348 | 0.0460 | 36% |
| Ag–O | 2.569 | 2 | 0.0079 | 0.0149 | 0.0264 | 0.0385 | 0.0570 | 0.0756 | 27% |
| Ag–O | 2.574 | 2 | 0.0057 | 0.0101 | 0.0176 | 0.0254 | 0.0375 | 0.0496 | 27% |
| Ag–O | 2.586 | 2 | 0.0069 | 0.0106 | 0.0178 | 0.0256 | 0.0376 | 0.0497 | 28% |
| Ag–O | 2.686 | 2 | 0.0074 | 0.0151 | 0.0274 | 0.0401 | 0.0594 | 0.0789 | 8% |
| Ag–O | 2.743 | 2 | 0.0078 | 0.0136 | 0.0237 | 0.0344 | 0.0509 | 0.0674 | 13% |
| Ce–O | 2.464 | 2 | 0.0043 | 0.0048 | 0.0067 | 0.0090 | 0.0128 | 0.0167 | 65% |
| Ce–O | 2.464 | 2 | 0.0033 | 0.0040 | 0.0057 | 0.0077 | 0.0109 | 0.0142 | 66% |
| Ce–O | 2.468 | 2 | 0.0036 | 0.0043 | 0.0062 | 0.0084 | 0.0120 | 0.0157 | 62% |
| Ce–O | 2.480 | 2 | 0.0034 | 0.0041 | 0.0059 | 0.0079 | 0.0113 | 0.0147 | 69% |
| Ce–O | 2.482 | 2 | 0.0038 | 0.0046 | 0.0066 | 0.0090 | 0.0128 | 0.0167 | 63% |
| Ce–O | 2.484 | 2 | 0.0042 | 0.0047 | 0.0065 | 0.0087 | 0.0123 | 0.0160 | 56% |
| Ce–O | 2.486 | 2 | 0.0036 | 0.0044 | 0.0064 | 0.0087 | 0.0124 | 0.0162 | 64% |
| Ce–O | 2.496 | 2 | 0.0036 | 0.0045 | 0.0066 | 0.0089 | 0.0127 | 0.0166 | 64% |
| Ce–O | 2.496 | 2 | 0.0034 | 0.0043 | 0.0063 | 0.0085 | 0.0121 | 0.0159 | 54% |
| Ce–O | 2.499 | 2 | 0.0038 | 0.0047 | 0.0069 | 0.0094 | 0.0135 | 0.0176 | 61% |
| Ce–O | 2.501 | 2 | 0.0041 | 0.0048 | 0.0066 | 0.0089 | 0.0127 | 0.0166 | 63% |
| Ce–O | 2.506 | 2 | 0.0046 | 0.0054 | 0.0076 | 0.0104 | 0.0148 | 0.0194 | 62% |
| Ce–O | 2.525 | 2 | 0.0050 | 0.0060 | 0.0088 | 0.0121 | 0.0174 | 0.0229 | 62% |
| Ce–O | 2.539 | 2 | 0.0049 | 0.0059 | 0.0086 | 0.0119 | 0.0171 | 0.0224 | 48% |
| Ce–O | 2.562 | 2 | 0.0050 | 0.0063 | 0.0095 | 0.0132 | 0.0190 | 0.0250 | 50% |
| Ce–O | 2.571 | 2 | 0.0046 | 0.0064 | 0.0098 | 0.0137 | 0.0198 | 0.0261 | 49% |
| Ce–O | 2.593 | 2 | 0.0056 | 0.0070 | 0.0108 | 0.0151 | 0.0219 | 0.0288 | 45% |
| Ce–O | 2.924 | 2 | 0.0092 | 0.0173 | 0.0310 | 0.0454 | 0.0673 | 0.0894 | 1% |
| Ce–O | 3.026 | 2 | 0.0148 | 0.0442 | 0.0849 | 0.1262 | 0.1886 | 0.2511 | −26% |

Where a shell is narrow, a measurement sees its thermal σ² and the static variance of its lengths added together. By kind, and split at any gap of over 0.2 Å, these are:

| Pair | Contacts in the primitive cell | Mean length (Å) | Static variance (Å²) | Thermal σ² at 20 K (Å²) | At 300 K | Range of lengths (Å) | Range of σ² at 300 K |
| --- | --- | --- | --- | --- | --- | --- | --- |
| Cr–O | 32 | 1.652 | 0.0007 | 0.0016 | 0.0017 | 1.610 to 1.701 | 0.0015 to 0.0021 |
| Ag–O | 28 | 2.551 | 0.0064 | 0.0064 | 0.0266 | 2.439 to 2.743 | 0.0171 to 0.0401 |
| Ce–O from 2.46 Å | 34 | 2.507 | 0.0014 | 0.0042 | 0.0101 | 2.464 to 2.593 | 0.0077 to 0.0151 |
| Ce–O from 2.92 Å | 4 | 2.975 | 0.0026 | 0.0120 | 0.0858 | 2.924 to 3.026 | 0.0454 to 0.1262 |

#### Pair distribution

Every pair within 13.5 Å adds a Gaussian of variance σ² at its distance. With ρᵢⱼ(r) the pairs of two elements per Å and per atom, each counted from both of its atoms, ρ the atoms per Å³ and w an element's weight, G(r) = Σ wᵢ·wⱼ·ρᵢⱼ(r)/(⟨w⟩²·r) − 4πr·ρ. Here ρ = 1/13.291. For X-rays w is taken as the atomic number, and for neutrons it is the natural element's scattering length in pymatgen's table. At 300 K, in 1/Å²:

| r (Å) | X-rays | neutrons |
| --- | --- | --- |
| 1.20 | −1.13 | −1.13 |
| 1.30 | −1.23 | −1.23 |
| 1.40 | −1.32 | −1.32 |
| 1.50 | −1.40 | −1.40 |
| 1.60 | 0.92 | 1.52 |
| 1.70 | 0.53 | 1.05 |
| 1.80 | −1.65 | −1.63 |
| 1.90 | −1.79 | −1.79 |
| 2.00 | −1.88 | −1.88 |
| 2.10 | −1.94 | −1.94 |
| 2.20 | −1.86 | −1.86 |
| 2.30 | −1.20 | −1.32 |
| 2.40 | 0.73 | 0.22 |
| 2.50 | 2.13 | 1.99 |
| 2.60 | 1.07 | 3.16 |
| 2.70 | −0.23 | 4.16 |
| 2.80 | −1.16 | 2.50 |
| 2.90 | −1.72 | 0.49 |
| 3.00 | −1.89 | −0.28 |
| 3.10 | −1.53 | −0.55 |
| 3.20 | 0.12 | −0.50 |
| 3.30 | 0.36 | −0.63 |
| 3.40 | −0.05 | −0.87 |
| 3.50 | −0.35 | −1.06 |
| 3.60 | −0.74 | −1.15 |
| 3.70 | −0.41 | −1.02 |
| 3.80 | 1.19 | −0.66 |
| 3.90 | 2.68 | −0.32 |
| 4.00 | 2.37 | −0.19 |
| 4.10 | 2.27 | 0.08 |
| 4.20 | 3.39 | 0.59 |
| 4.30 | 4.09 | 1.08 |
| 4.40 | 3.27 | 1.22 |
| 4.50 | 1.28 | 1.00 |
| 4.60 | −0.51 | 0.74 |
| 4.70 | −1.54 | 0.54 |
| 4.80 | −2.00 | 0.27 |
| 4.90 | −2.16 | −0.05 |
| 5.00 | −2.24 | −0.37 |
| 5.10 | −2.28 | −0.53 |
| 5.20 | −2.17 | −0.44 |
| 5.30 | −1.80 | −0.26 |
| 5.40 | −1.24 | −0.22 |
| 5.50 | −0.88 | −0.30 |
| 5.60 | −0.78 | −0.37 |
| 5.70 | −0.42 | −0.39 |
| 5.80 | 0.35 | −0.34 |
| 5.90 | 0.80 | −0.26 |
| 6.00 | 0.29 | −0.31 |
| 6.10 | −0.37 | −0.43 |
| 6.20 | −0.56 | −0.41 |
| 6.30 | −0.57 | −0.23 |
| 6.40 | −0.37 | 0.01 |
| 6.50 | 0.25 | 0.21 |
| 6.60 | 1.09 | 0.39 |
| 6.70 | 1.72 | 0.57 |
| 6.80 | 1.86 | 0.71 |
| 6.90 | 1.68 | 0.78 |
| 7.00 | 1.29 | 0.76 |
| 7.10 | 0.98 | 0.66 |
| 7.20 | 1.15 | 0.60 |
| 7.30 | 1.23 | 0.50 |
| 7.40 | 0.34 | 0.12 |
| 7.50 | −1.11 | −0.48 |
| 7.60 | −1.95 | −0.88 |
| 7.70 | −1.59 | −0.85 |
| 7.80 | −0.25 | −0.41 |
| 7.90 | 1.05 | 0.09 |
| 8.00 | 1.31 | 0.30 |

#### Kinetic energies and isotopes

An atom's kinetic energy K is half of its share of every mode's energy, and its mean force constant is its mass times its mean square angular frequency. K exceeds the classical 3kT/2 by an amount that, when hot, goes as the force constant over the mass, so among one element's sites the stiffest draws the heavy isotopes most. Modes too soft to count elsewhere are given their classical energy here. For a nominal isotope one unit heavier than the element's mean mass m, whether or not it has one, ln β = (K/kT − 3/2)/(m + 1), to first order in the mass. For the first site below at 300 K that is (54.329/25.852 − 1.5)/(16.00 + 1) = 35.39×10⁻³. Between two phases at equilibrium the difference of their 1000 ln β is the vibrational part of the fractionation, per thousand. In the heaviest elements the nucleus's size matters more.

| Element | Atoms | Nearest neighbour (Å) | K at 20 K (meV) | K at 300 K | K at 600 K | Force constant (N/m) | 1000 ln β at 300 K | At 600 K |
| --- | --- | --- | --- | --- | --- | --- | --- | --- |
| O | 2 | 1.624 | 36.994 | 54.329 | 86.574 | 244 | 35.39 | 10.26 |
| O | 2 | 1.647 | 39.330 | 54.994 | 86.816 | 249 | 36.90 | 10.54 |
| O | 2 | 1.610 | 38.849 | 55.439 | 87.274 | 264 | 37.91 | 11.06 |
| O | 2 | 1.646 | 40.332 | 55.354 | 87.020 | 254 | 37.72 | 10.77 |
| O | 2 | 1.642 | 38.950 | 55.289 | 87.074 | 257 | 37.57 | 10.83 |
| O | 2 | 1.645 | 40.443 | 55.585 | 87.161 | 258 | 38.24 | 10.93 |
| O | 2 | 1.675 | 39.523 | 54.670 | 86.538 | 240 | 36.16 | 10.22 |
| O | 2 | 1.643 | 39.293 | 55.029 | 86.859 | 250 | 36.98 | 10.59 |
| O | 2 | 1.701 | 39.254 | 54.287 | 86.241 | 231 | 35.29 | 9.88 |
| O | 2 | 1.635 | 38.821 | 55.045 | 86.934 | 253 | 37.02 | 10.67 |
| O | 2 | 1.643 | 38.789 | 54.723 | 86.694 | 246 | 36.28 | 10.40 |
| O | 2 | 1.700 | 38.980 | 53.820 | 85.952 | 223 | 34.23 | 9.55 |
| O | 2 | 1.661 | 36.861 | 53.565 | 85.977 | 226 | 33.65 | 9.58 |
| O | 2 | 1.685 | 40.454 | 54.787 | 86.540 | 239 | 36.43 | 10.22 |
| O | 2 | 1.646 | 40.412 | 55.462 | 87.079 | 256 | 37.96 | 10.84 |
| O | 2 | 1.621 | 38.108 | 54.901 | 86.901 | 253 | 36.69 | 10.63 |
| Cr | 2 | 1.635 | 40.675 | 57.070 | 88.195 | 935 | 13.35 | 3.88 |
| Cr | 2 | 1.610 | 40.571 | 57.067 | 88.219 | 939 | 13.35 | 3.89 |
| Cr | 2 | 1.624 | 40.226 | 56.848 | 88.058 | 923 | 13.19 | 3.83 |
| Cr | 2 | 1.621 | 40.242 | 56.811 | 88.026 | 920 | 13.16 | 3.82 |
| Ag | 2 | 2.448 | 6.788 | 39.214 | 77.776 | 38 | 0.16 | 0.04 |
| Ag | 2 | 2.439 | 6.721 | 39.206 | 77.772 | 37 | 0.15 | 0.04 |
| Ce | 2 | 2.464 | 11.259 | 40.155 | 78.258 | 157 | 0.38 | 0.10 |
| Ce | 2 | 2.464 | 11.763 | 40.225 | 78.293 | 165 | 0.40 | 0.10 |

### Limits

As a test, six supercells were drawn from the harmonic phonons' own distribution of displacements, with zero-point motion. This is the rms force that the harmonic constants miss in them, as a share of the whole, at the first of 100, 300 and 600 K where it passes 40%. The test's supercell is smaller than the phonons', and has harmonic constants of its own. A large share need not shift an element's mean frequency much.

| T (K) | All atoms of ordering F2-1 | O | Cr | Ag | Ce |
| --- | --- | --- | --- | --- | --- |
| 300 | 26% | 28% | 22% | 47% | 32% |

| T (K) | All atoms of ordering F2-3 | O | Cr | Ag | Ce |
| --- | --- | --- | --- | --- | --- |
| 300 | 29% | 32% | 24% | 48% | 32% |
| 600 | 44% | 49% | 34% | 65% | 49% |

The motion is harmonic, so the peaks are symmetric. These values have no error bar of their own. The potential has no spins, so magnetic order, its heat capacity and its coupling to the lattice are left out. With the force constants interpolated between the supercell's own wave vectors, ordering F2-3 has imaginary modes down to 0.16i THz, which are left out of any sum that meets them. At q = (0, 1/2, 1/2) in the conventional cell's reciprocal axes, interpolation gives 0.16i THz, and a supercell that holds that wave vector gives 0.12i THz. So the potential has a weak instability there, and values that hang on the lowest modes are unsure. For Ag in ordering F2-1 47% of the rms force isn't harmonic at 300 K, so that element's motion is rough from there. In ordering F2-3 44% of the rms force at 600 K isn't harmonic, so its values at that temperature and above are rough. For Ag in ordering F2-3 48% of the rms force isn't harmonic at 300 K, so that element's motion is rough from there. No separate long-range electric term is added to the phonons, so the splitting of longitudinal from transverse optical modes is missing at Γ and rough near it. The Ag–O shell has no clear end, as the next distance after 2.923 Å is 3.080 Å.

## Carrier masses of CeCr2AgO8 (F2)

The bands are VASP's, in r²SCAN, with a Hubbard U where the polymorph has one.

The values are those of one ordering, F2-1, which stands for 88% of the polymorph at 300 K. The other orderings are left out, and so is the scattering by disorder.

### The bands

The cell, in Å, is the one relaxed in r²SCAN+rVV10, with 48 atoms. Tensors below are in its Cartesian frame, directions in square brackets are the nearest short multiples of its vectors, within 8°, and k-points are fractions of its reciprocal vectors.

```
    8.2517     0.0070     0.0124
   -3.8824     8.8737     0.0137
   -3.8866    -2.4793     8.5602
```

The density was found in r²SCAN+U without spin–orbit coupling, in VASP, with plane waves to 500 eV on a 4×3×3 mesh. rVV10, which serves the forces, is left out. The density didn't settle in the first tries, of 100 and 200 steps, which the time below includes. The energy was then minimised directly in 241 steps, and the iterations shown are a restart from those orbitals. U − J is 4.9 eV on Ce f, as fixed by matching HSE06's gap in this compound. The moments were started parallel, as in the lowest of the calculated orders that fit this cell, and the cell ended with 4.0 μB. That state is kept at every temperature. That parts the two spins' edges by 136 meV for holes and 9 meV for electrons. Once heat disorders the moments both spins would count alike, which can double a band's effective density of states and add up to (k/e) ln 2 to the size of its Seebeck coefficient.

VASP printed these iterations, with the energy, its change and the residuals:

```
       N       E                     dE             d eps       ncg     rms          rms(c)
DAV:   1    -0.626299362178E+03   -0.62630E+03   -0.35135E-04 18450   0.804E-02    0.229E-02
DAV:   2    -0.626299359519E+03    0.26593E-05   -0.26474E-05 17330   0.466E-02    0.151E-02
DAV:   3    -0.626299358585E+03    0.93430E-06   -0.10057E-05 15600   0.337E-02    0.477E-03
DAV:   4    -0.626299360426E+03   -0.18416E-05   -0.74651E-06 15330   0.268E-02    0.438E-03
DAV:   5    -0.626299361381E+03   -0.95480E-06   -0.52050E-06 13780   0.187E-02
   1 F= -.62629936E+03 E0= -.62629936E+03  d E =-.404510E-13  mag=     4.0000
```

Transport needs the bands' slopes within a few kT of each edge, which a uniform mesh smooths over where a valley is narrow. So the levels were found on a 6×6×6 mesh. No band bends sharply enough near an edge to need a finer spacing there. The mesh has 112 distinct k-points. 47 valence and 32 conduction levels come within 1.2 eV of the edges, and BoltzTraP2 fitted each by a Fourier series that reaches 95 Å in real space. The density, the levels and the fit took 21771 s on 60 CPUs (AMD EPYC).

These are the levels in eV that VASP returned at those k-points, beginning with the nearest to either edge. V1 is the highest valence level and C1 the lowest conduction level.

| k | V3 | V2 | V1 | C1 | C2 | C3 |
| --- | --- | --- | --- | --- | --- | --- |
| (0.167, 0.5, 0.167) | 3.2392 | 3.2720 | 3.3467 | 5.1560 | 5.1665 | 5.2489 |
| (0, 0.333, −0.167) | 3.2390 | 3.2687 | 3.3413 | 5.1405 | 5.1494 | 5.2649 |
| (0.167, 0.5, 0) | 3.2378 | 3.2815 | 3.3451 | 5.1589 | 5.1677 | 5.2554 |
| (0, 0.5, 0.333) | 3.2356 | 3.2711 | 3.3431 | 5.1418 | 5.1520 | 5.2507 |
| (0, 0.5, 0.5) | 3.2374 | 3.2637 | 3.3427 | 5.1425 | 5.1548 | 5.2449 |
| (0.167, −0.333, 0) | 3.2416 | 3.2694 | 3.3438 | 5.1656 | 5.1759 | 5.2626 |
| (0, 0.5, 0.167) | 3.2342 | 3.2846 | 3.3435 | 5.1434 | 5.1503 | 5.2575 |
| (0, 0.5, 0) | 3.2345 | 3.2910 | 3.3434 | 5.1455 | 5.1511 | 5.2590 |
| (0, 0.333, −0.333) | 3.2370 | 3.2648 | 3.3400 | 5.1433 | 5.1544 | 5.2519 |
| (0.167, 0.5, 0.333) | 3.2398 | 3.2678 | 3.3429 | 5.1600 | 5.1723 | 5.2402 |
| (0.167, 0.333, 0.167) | 3.2309 | 3.2847 | 3.3424 | 5.1614 | 5.1697 | 5.2649 |
| (0.167, 0.333, 0.333) | 3.2346 | 3.2780 | 3.3422 | 5.1657 | 5.1769 | 5.2535 |
| (0, 0.333, 0) | 3.2374 | 3.2823 | 3.3421 | 5.1468 | 5.1539 | 5.2718 |
| (0, 0.333, 0.167) | 3.2358 | 3.2903 | 3.3414 | 5.1544 | 5.1609 | 5.2674 |
| (0.167, −0.333, −0.167) | 3.2430 | 3.2803 | 3.3412 | 5.1756 | 5.1853 | 5.2750 |
| (0.167, −0.333, 0.167) | 3.2409 | 3.2672 | 3.3407 | 5.1635 | 5.1739 | 5.2509 |
| (0, 0.333, 0.333) | 3.2319 | 3.2874 | 3.3403 | 5.1559 | 5.1644 | 5.2549 |
| (0, 0.333, 0.5) | 3.2316 | 3.2759 | 3.3397 | 5.1513 | 5.1630 | 5.2461 |
| (0.333, 0.5, 0) | 3.2423 | 3.2765 | 3.3397 | 5.1981 | 5.2101 | 5.2389 |
| (0.167, 0.333, 0.5) | 3.2367 | 3.2703 | 3.3389 | 5.1658 | 5.1783 | 5.2458 |
| (0.167, 0.5, −0.167) | 3.2393 | 3.2862 | 3.3386 | 5.1650 | 5.1724 | 5.2551 |
| (0.167, 0.333, 0) | 3.2296 | 3.2857 | 3.3382 | 5.1590 | 5.1657 | 5.2693 |
| (0.167, 0.5, 0.5) | 3.2356 | 3.2737 | 3.3381 | 5.1656 | 5.1774 | 5.2358 |
| (0, 0.167, 0.167) | 3.2384 | 3.2825 | 3.3378 | 5.1645 | 5.1728 | 5.2909 |
| (0, 0.167, 0) | 3.2329 | 3.2689 | 3.3376 | 5.1523 | 5.1613 | 5.2920 |
| (0.333, 0.5, 0.167) | 3.2444 | 3.2802 | 3.3374 | 5.2023 | 5.2139 | 5.2305 |
| (0.167, −0.167, −0.167) | 3.2342 | 3.2715 | 3.3367 | 5.1834 | 5.1940 | 5.3011 |
| (0.167, −0.333, −0.333) | 3.2433 | 3.2876 | 3.3363 | 5.1836 | 5.1925 | 5.2620 |
| (0.333, 0.333, 0.167) | 3.2389 | 3.2822 | 3.3363 | 5.1986 | 5.2096 | 5.2346 |
| (0, 0.167, 0.333) | 3.2394 | 3.2932 | 3.3360 | 5.1750 | 5.1834 | 5.2664 |
| (0, 0.167, −0.167) | 3.2301 | 3.2663 | 3.3357 | 5.1504 | 5.1602 | 5.2754 |
| (0.167, −0.333, 0.333) | 3.2335 | 3.2780 | 3.3359 | 5.1706 | 5.1816 | 5.2437 |
| (0.167, −0.167, 0) | 3.2341 | 3.2659 | 3.3359 | 5.1749 | 5.1846 | 5.2762 |
| (0.333, 0.5, −0.167) | 3.2399 | 3.2762 | 3.3359 | 5.1985 | 5.2103 | 5.2640 |
| (0.333, −0.333, −0.167) | 3.2397 | 3.2747 | 3.3356 | 5.2143 | 5.2252 | 5.2702 |
| (0.167, 0.5, −0.333) | 3.2355 | 3.2822 | 3.3354 | 5.1675 | 5.1760 | 5.2442 |
| (0, 0, 0) | 3.2237 | 3.2642 | 3.3348 | 5.1559 | 5.1655 | 5.3015 |
| (0.333, 0.333, 0.333) | 3.2378 | 3.2812 | 3.3348 | 5.2110 | 5.2246 | 5.2294 |
| (0.167, 0.333, −0.333) | 3.2354 | 3.2705 | 3.3346 | 5.1611 | 5.1707 | 5.2522 |
| (0.167, −0.167, −0.333) | 3.2414 | 3.2848 | 3.3346 | 5.1982 | 5.2085 | 5.2857 |
| (0, 0.167, 0.5) | 3.2340 | 3.2915 | 3.3344 | 5.1735 | 5.1838 | 5.2541 |
| (0, 0.167, −0.333) | 3.2273 | 3.2783 | 3.3344 | 5.1607 | 5.1714 | 5.2612 |
| (0.333, −0.333, 0) | 3.2442 | 3.2786 | 3.3343 | 5.2146 | 5.2242 | 5.2412 |
| (0, 0, 0.167) | 3.2277 | 3.2730 | 3.3342 | 5.1635 | 5.1730 | 5.2957 |
| (0.167, 0.167, 0.333) | 3.2353 | 3.2910 | 3.3342 | 5.1813 | 5.1908 | 5.2698 |
| (0.167, −0.333, 0.5) | 3.2337 | 3.2867 | 3.3342 | 5.1810 | 5.1914 | 5.2443 |
| (0.333, 0.333, 0) | 3.2352 | 3.2800 | 3.3340 | 5.1897 | 5.2006 | 5.2501 |
| (0.167, 0.167, 0.5) | 3.2335 | 3.2826 | 3.3339 | 5.1815 | 5.1937 | 5.2640 |
| (0.167, 0.167, 0.167) | 3.2322 | 3.2885 | 3.3336 | 5.1718 | 5.1790 | 5.2868 |
| (0.167, 0.333, −0.167) | 3.2321 | 3.2795 | 3.3334 | 5.1587 | 5.1655 | 5.2641 |
| (0, 0, 0.333) | 3.2370 | 3.2894 | 3.3331 | 5.1796 | 5.1890 | 5.2732 |
| (0.333, 0.5, 0.333) | 3.2397 | 3.2828 | 3.3325 | 5.2101 | 5.2227 | 5.2336 |
| (0, 0, 0.5) | 3.2401 | 3.2975 | 3.3323 | 5.1884 | 5.1979 | 5.2635 |
| (0.333, −0.333, −0.333) | 3.2397 | 3.2776 | 3.3322 | 5.2188 | 5.2294 | 5.3000 |
| (0.167, 0.167, −0.333) | 3.2300 | 3.2715 | 3.3320 | 5.1703 | 5.1811 | 5.2748 |
| (0.167, −0.167, 0.167) | 3.2334 | 3.2775 | 3.3320 | 5.1790 | 5.1876 | 5.2621 |
| (0.167, 0.167, 0) | 3.2276 | 3.2787 | 3.3319 | 5.1639 | 5.1709 | 5.3033 |
| (0.167, −0.167, 0.5) | 3.2425 | 3.2933 | 3.3316 | 5.2019 | 5.2118 | 5.2619 |
| (0.167, 0, −0.333) | 3.2293 | 3.2791 | 3.3312 | 5.1901 | 5.2011 | 5.2956 |
| (0.167, 0, −0.167) | 3.2237 | 3.2680 | 3.3312 | 5.1757 | 5.1856 | 5.3069 |
| (0.333, 0.333, 0.5) | 3.2326 | 3.2782 | 3.3309 | 5.2084 | 5.2211 | 5.2462 |
| (0.167, 0, 0) | 3.2284 | 3.2707 | 3.3307 | 5.1730 | 5.1815 | 5.2931 |
| (0.167, 0.167, −0.167) | 3.2277 | 3.2700 | 3.3305 | 5.1623 | 5.1706 | 5.2901 |
| (0.333, 0.5, −0.333) | 3.2420 | 3.2778 | 3.3302 | 5.2022 | 5.2131 | 5.2808 |
| (0.167, 0, 0.5) | 3.2389 | 3.2923 | 3.3301 | 5.2019 | 5.2129 | 5.2714 |
| (0.167, −0.167, 0.333) | 3.2369 | 3.2908 | 3.3296 | 5.1911 | 5.2003 | 5.2552 |
| (0.333, 0.5, 0.5) | 3.2360 | 3.2805 | 3.3294 | 5.2078 | 5.2188 | 5.2573 |
| (0.167, 0, 0.167) | 3.2352 | 3.2852 | 3.3292 | 5.1827 | 5.1904 | 5.2671 |
| (0.333, −0.167, −0.333) | 3.2293 | 3.2781 | 3.3291 | 5.2326 | 5.2431 | 5.3084 |
| (0.333, 0.167, 0.5) | 3.2295 | 3.2809 | 3.3288 | 5.2220 | 5.2352 | 5.2556 |
| (0.333, −0.333, 0.167) | 3.2433 | 3.2877 | 3.3286 | 5.2158 | 5.2246 | 5.2396 |
| (0.167, 0, 0.333) | 3.2409 | 3.2957 | 3.3284 | 5.1966 | 5.2052 | 5.2604 |
| (0.333, −0.333, 0.5) | 3.2438 | 3.2819 | 3.3284 | 5.2212 | 5.2316 | 5.2740 |
| (0.333, −0.167, −0.167) | 3.2346 | 3.2761 | 3.3284 | 5.2196 | 5.2296 | 5.2794 |
| (0.5, 0.5, 0) | 3.2460 | 3.2936 | 3.3284 | 5.2268 | 5.2335 | 5.2347 |
| (0.333, 0.167, 0.333) | 3.2366 | 3.2875 | 3.3283 | 5.2223 | 5.2332 | 5.2464 |
| (0.5, 0.5, 0.167) | 3.2432 | 3.2894 | 3.3283 | 5.2296 | 5.2394 | 5.2419 |
| (0.333, 0.333, −0.167) | 3.2335 | 3.2779 | 3.3281 | 5.1903 | 5.2008 | 5.2678 |
| (0.5, 0.333, 0.333) | 3.2334 | 3.2841 | 3.3277 | 5.2291 | 5.2395 | 5.2743 |
| (0.5, 0.5, 0.333) | 3.2431 | 3.2798 | 3.3272 | 5.2240 | 5.2347 | 5.2786 |
| (0.5, 0.333, 0.167) | 3.2406 | 3.2910 | 3.3266 | 5.2261 | 5.2353 | 5.2443 |
| (0.333, −0.333, 0.333) | 3.2427 | 3.2874 | 3.3265 | 5.2205 | 5.2308 | 5.2481 |
| (0.333, 0.333, −0.333) | 3.2334 | 3.2769 | 3.3264 | 5.1982 | 5.2088 | 5.2674 |
| (0.333, −0.167, 0.5) | 3.2387 | 3.2845 | 3.3263 | 5.2382 | 5.2493 | 5.2904 |
| (0.5, 0.5, 0.5) | 3.2434 | 3.2747 | 3.3261 | 5.2212 | 5.2317 | 5.3139 |
| (0.333, 0.167, 0.167) | 3.2384 | 3.2882 | 3.3257 | 5.2037 | 5.2128 | 5.2577 |
| (0.5, 0.333, 0.5) | 3.2355 | 3.2780 | 3.3256 | 5.2263 | 5.2374 | 5.3100 |
| (0.333, 0, 0.5) | 3.2308 | 3.2851 | 3.3254 | 5.2385 | 5.2507 | 5.2861 |
| (0.333, 0, −0.333) | 3.2238 | 3.2778 | 3.3253 | 5.2226 | 5.2331 | 5.2980 |
| (0.333, 0.167, −0.333) | 3.2250 | 3.2760 | 3.3250 | 5.2058 | 5.2161 | 5.2755 |
| (0.5, 0.167, 0.5) | 3.2260 | 3.2820 | 3.3244 | 5.2369 | 5.2493 | 5.3054 |
| (0.5, 0.333, 0) | 3.2440 | 3.2931 | 3.3242 | 5.2278 | 5.2307 | 5.2363 |
| (0.5, 0.167, 0.333) | 3.2301 | 3.2863 | 3.3239 | 5.2320 | 5.2442 | 5.2774 |
| (0.333, −0.167, 0) | 3.2399 | 3.2844 | 3.3238 | 5.2169 | 5.2256 | 5.2524 |
| (0.5, 0.333, −0.167) | 3.2449 | 3.2852 | 3.3237 | 5.2213 | 5.2337 | 5.2514 |
| (0.5, 0.333, −0.333) | 3.2445 | 3.2773 | 3.3234 | 5.2214 | 5.2338 | 5.2866 |
| (0.5, 0, 0.5) | 3.2231 | 3.2841 | 3.3231 | 5.2425 | 5.2558 | 5.3142 |
| (0.333, 0.167, 0) | 3.2342 | 3.2828 | 3.3230 | 5.1904 | 5.1995 | 5.2799 |
| (0.333, 0, −0.167) | 3.2300 | 3.2772 | 3.3218 | 5.2050 | 5.2146 | 5.2929 |
| (0.333, −0.167, 0.333) | 3.2463 | 3.2900 | 3.3217 | 5.2303 | 5.2406 | 5.2659 |
| (0.333, 0.167, −0.167) | 3.2283 | 3.2772 | 3.3214 | 5.1919 | 5.2012 | 5.2887 |
| (0.333, 0, 0.333) | 3.2411 | 3.2920 | 3.3209 | 5.2331 | 5.2435 | 5.2701 |
| (0.5, 0.167, −0.333) | 3.2358 | 3.2812 | 3.3194 | 5.2276 | 5.2406 | 5.2978 |
| (0.333, −0.167, 0.167) | 3.2437 | 3.2926 | 3.3192 | 5.2218 | 5.2296 | 5.2492 |
| (0.5, 0, 0.333) | 3.2305 | 3.2857 | 3.3192 | 5.2339 | 5.2474 | 5.2906 |
| (0.333, 0, 0) | 3.2369 | 3.2849 | 3.3182 | 5.2007 | 5.2098 | 5.2745 |
| (0.5, 0.167, 0.167) | 3.2388 | 3.2919 | 3.3181 | 5.2256 | 5.2385 | 5.2474 |
| (0.333, 0, 0.167) | 3.2422 | 3.2924 | 3.3170 | 5.2128 | 5.2213 | 5.2655 |
| (0.5, 0.167, −0.167) | 3.2428 | 3.2848 | 3.3152 | 5.2185 | 5.2308 | 5.2699 |
| (0.5, 0.167, 0) | 3.2426 | 3.2916 | 3.3144 | 5.2245 | 5.2350 | 5.2386 |
| (0.5, 0, 0.167) | 3.2397 | 3.2896 | 3.3114 | 5.2249 | 5.2381 | 5.2611 |
| (0.5, 0, 0) | 3.2422 | 3.2922 | 3.3075 | 5.2277 | 5.2371 | 5.2421 |

BoltzTraP2 returned 3.3470 eV for the valence band's top and 5.1393 eV for the conduction band's bottom. Their difference is a gap of 1.792 eV, against 0.303 eV in the run that relaxed the cell, which had rVV10 and other settings, and no Hubbard term. The gap is left as it is, with no hybrid's correction.

A series can swing between its points, so 36 further k-points beside the edges were calculated and kept out of the fit:

| k | V1 calculated | V1 fitted | C1 calculated | C1 fitted |
| --- | --- | --- | --- | --- |
| (0.005, 0.322, −0.345) | 3.3395 | 3.3395 | 5.1444 | 5.1444 |
| (−0.026, 0.325, −0.288) | 3.3402 | 3.3402 | 5.1434 | 5.1434 |
| (−0.016, 0.365, −0.364) | 3.3409 | 3.3409 | 5.1434 | 5.1434 |
| (−0.068, 0.392, −0.227) | 3.3438 | 3.3437 | 5.1425 | 5.1426 |
| (0.005, 0.322, −0.179) | 3.3407 | 3.3407 | 5.1407 | 5.1407 |
| (−0.026, 0.325, −0.122) | 3.3422 | 3.3422 | 5.1423 | 5.1422 |
| (−0.016, 0.365, −0.198) | 3.3425 | 3.3424 | 5.1398 | 5.1398 |
| (−0.068, 0.392, −0.061) | 3.3452 | 3.3450 | 5.1456 | 5.1456 |
| (0.005, 0.488, −0.012) | 3.3434 | 3.3434 | 5.1455 | 5.1455 |
| (−0.026, 0.491, 0.045) | 3.3432 | 3.3432 | 5.1463 | 5.1462 |
| (−0.016, −0.468, −0.031) | 3.3434 | 3.3434 | 5.1458 | 5.1458 |
| (−0.068, −0.441, 0.106) | 3.3409 | 3.3409 | 5.1472 | 5.1473 |
| (0.005, 0.488, 0.155) | 3.3437 | 3.3436 | 5.1440 | 5.1440 |
| (−0.026, 0.491, 0.212) | 3.3423 | 3.3423 | 5.1449 | 5.1450 |
| (−0.016, −0.468, 0.136) | 3.3429 | 3.3429 | 5.1433 | 5.1434 |
| (−0.068, −0.441, 0.273) | 3.3400 | 3.3400 | 5.1451 | 5.1451 |
| (0.005, 0.488, 0.321) | 3.3433 | 3.3433 | 5.1423 | 5.1423 |
| (−0.026, 0.491, 0.378) | 3.3422 | 3.3422 | 5.1436 | 5.1435 |
| (−0.016, −0.468, 0.302) | 3.3426 | 3.3426 | 5.1412 | 5.1412 |
| (−0.068, −0.441, 0.439) | 3.3413 | 3.3414 | 5.1459 | 5.1454 |
| (0.005, 0.488, 0.488) | 3.3427 | 3.3427 | 5.1426 | 5.1426 |
| (−0.026, 0.491, −0.455) | 3.3428 | 3.3428 | 5.1429 | 5.1427 |
| (−0.016, −0.468, 0.469) | 3.3425 | 3.3425 | 5.1427 | 5.1425 |
| (−0.068, −0.441, −0.394) | 3.3436 | 3.3436 | 5.1464 | 5.1460 |
| (0.171, 0.488, −0.012) | 3.3445 | 3.3444 | 5.1599 | 5.1599 |
| (0.14, 0.491, 0.045) | 3.3460 | 3.3459 | 5.1535 | 5.1536 |
| (0.15, −0.468, −0.031) | 3.3448 | 3.3447 | 5.1583 | 5.1583 |
| (0.099, −0.441, 0.106) | 3.3465 | 3.3463 | 5.1464 | 5.1465 |
| (0.171, 0.488, 0.155) | 3.3468 | 3.3468 | 5.1569 | 5.1569 |
| (0.14, 0.491, 0.212) | 3.3465 | 3.3464 | 5.1516 | 5.1516 |
| (0.15, −0.468, 0.136) | 3.3469 | 3.3468 | 5.1532 | 5.1532 |
| (0.099, −0.441, 0.273) | 3.3444 | 3.3443 | 5.1460 | 5.1458 |
| (0.171, −0.345, −0.012) | 3.3441 | 3.3441 | 5.1665 | 5.1665 |
| (0.14, −0.342, 0.045) | 3.3443 | 3.3443 | 5.1580 | 5.1578 |
| (0.15, −0.302, −0.031) | 3.3429 | 3.3429 | 5.1656 | 5.1654 |
| (0.099, −0.274, 0.106) | 3.3409 | 3.3409 | 5.1529 | 5.1527 |

Over all the bands, weighted by how near each level is to its edge, the root mean square miss is 0.9 meV. The series overshoots the calculated edges by 1 meV at most.

### Valleys and band edges

A valley is a minimum of a band's distance from the gap. Minima with a barrier of under 15 meV between them count as one valley, which is placed at a point of symmetry if it holds one, and its depth is that of its lowest point. These lie within 0.3 eV of their edge. Copies are those that symmetry makes, less any that are joined in that way, and more copies or bands hold more carriers at the same energy. Each band here holds one electron to a cell, since the two spins are counted apart.

| Carriers | k | Depth (eV) | Copies | Bands |
| --- | --- | --- | --- | --- |
| holes | (0, 0.5, 0) | 0.000 | 1 | 1 |
| holes | (0, 0, 0.5) | 0.049 | 1 | 1 |
| holes | (0.5, 0.5, 0) | 0.100 | 1 | 1 |
| holes | (0.5, 0.5, 0.5) | 0.106 | 1 | 1 |
| holes | (0, 0.5, 0) | 0.135 | 1 | 1 |
| holes | (0.5, 0.5, 0.5) | 0.155 | 1 | 1 |
| holes | (0, 0.5, 0) | 0.157 | 1 | 1 |
| holes | (0.5, 0.5, 0.5) | 0.181 | 1 | 1 |
| holes | (0.5, 0, 0.5) | 0.254 | 1 | 3 |
| electrons | (0, 0.5, 0.5) | 0.000 | 1 | 1 |
| electrons | (0, 0.5, 0) | 0.009 | 1 | 1 |
| electrons | (0.5, 0.5, 0) | 0.096 | 1 | 1 |
| electrons | (0.5, 0, 0) | 0.136 | 1 | 2 |
| electrons | (0.5, 0, 0) | 0.166 | 1 | 2 |
| electrons | (0.233, −0.208, 0.146) | 0.171 | 2 | 1 |
| electrons | (0, 0.5, 0.5) | 0.193 | 1 | 1 |
| electrons | (0.5, 0, 0.5) | 0.233 | 1 | 2 |
| electrons | (0, 0, 0.5) | 0.268 | 1 | 2 |

The highest valence band is 0.04 eV wide among the calculated points, and the lowest conduction band 0.10 eV.

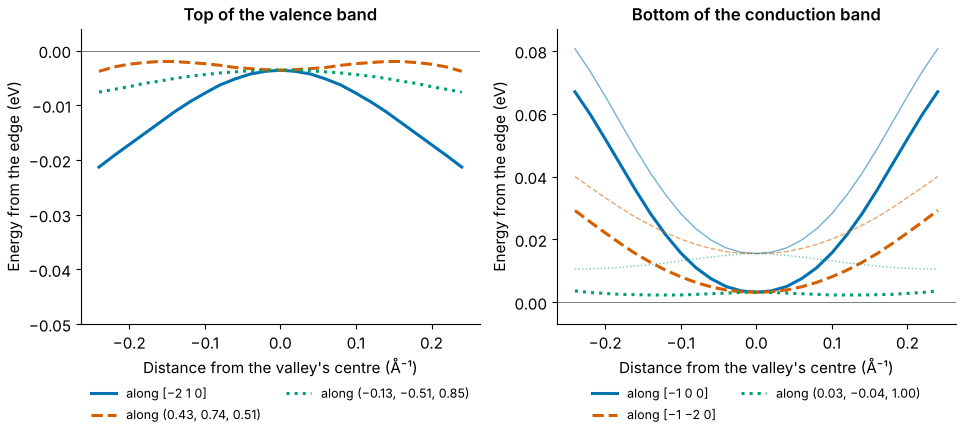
The interpolated bands of CeCr2AgO8 (F2) near each edge, in r²SCAN+U, along the three principal axes of that side's conductivity. Thick lines are the band at the edge, and thin ones any of the next three that come into view. The two panels have their own scales.

The band at the holes' edge, in eV from that edge, through k = (0, 0.5, 0):

| Distance (Å⁻¹) | Along [−2 1 0] | Along (0.43, 0.74, 0.51) | Along (−0.13, −0.51, 0.85) |
| --- | --- | --- | --- |
| −0.24 | −0.0213 | −0.0038 | −0.0076 |
| −0.22 | −0.0192 | −0.0030 | −0.0071 |
| −0.20 | −0.0172 | −0.0025 | −0.0066 |
| −0.18 | −0.0152 | −0.0022 | −0.0060 |
| −0.16 | −0.0132 | −0.0020 | −0.0056 |
| −0.14 | −0.0112 | −0.0020 | −0.0051 |
| −0.12 | −0.0094 | −0.0022 | −0.0047 |
| −0.10 | −0.0078 | −0.0024 | −0.0044 |
| −0.08 | −0.0063 | −0.0027 | −0.0041 |
| −0.06 | −0.0052 | −0.0031 | −0.0039 |
| −0.04 | −0.0043 | −0.0033 | −0.0037 |
| −0.02 | −0.0038 | −0.0035 | −0.0036 |
| 0.00 | −0.0036 | −0.0036 | −0.0036 |
| 0.02 | −0.0038 | −0.0035 | −0.0036 |
| 0.04 | −0.0043 | −0.0033 | −0.0037 |
| 0.06 | −0.0052 | −0.0031 | −0.0039 |
| 0.08 | −0.0063 | −0.0027 | −0.0041 |
| 0.10 | −0.0078 | −0.0024 | −0.0044 |
| 0.12 | −0.0094 | −0.0022 | −0.0047 |
| 0.14 | −0.0112 | −0.0020 | −0.0051 |
| 0.16 | −0.0132 | −0.0020 | −0.0056 |
| 0.18 | −0.0152 | −0.0022 | −0.0060 |
| 0.20 | −0.0172 | −0.0025 | −0.0066 |
| 0.22 | −0.0192 | −0.0030 | −0.0071 |
| 0.24 | −0.0213 | −0.0038 | −0.0076 |

Its rise is its mean move away from the gap at ±0.04 Å⁻¹, and a parabola has m/mₑ = 3.81 eV Å² × k² over that rise. These masses are the fitted series' at this one point, and the next section's average over all the warm carriers. A rise that is smaller than the fit's miss of 0.9 meV gives only a rough one.

| Along | Rise (meV) | Mass (mₑ) |
| --- | --- | --- |
| [−2 1 0] | 0.70 | 8.7 |
| (0.43, 0.74, 0.51) | −0.30 | bends towards the gap |
| (−0.13, −0.51, 0.85) | 0.10 | flat |

The band at the electrons' edge, in eV from that edge, through k = (0, 0.5, 0.5):

| Distance (Å⁻¹) | Along [−1 0 0] | Along [−1 −2 0] | Along (0.03, −0.04, 1.00) |
| --- | --- | --- | --- |
| −0.24 | 0.0670 | 0.0292 | 0.0036 |
| −0.22 | 0.0599 | 0.0256 | 0.0031 |
| −0.20 | 0.0520 | 0.0221 | 0.0028 |
| −0.18 | 0.0439 | 0.0187 | 0.0025 |
| −0.16 | 0.0358 | 0.0155 | 0.0024 |
| −0.14 | 0.0282 | 0.0127 | 0.0023 |
| −0.12 | 0.0215 | 0.0102 | 0.0023 |
| −0.10 | 0.0157 | 0.0081 | 0.0023 |
| −0.08 | 0.0110 | 0.0063 | 0.0025 |
| −0.06 | 0.0075 | 0.0049 | 0.0027 |
| −0.04 | 0.0050 | 0.0039 | 0.0029 |
| −0.02 | 0.0036 | 0.0033 | 0.0031 |
| 0.00 | 0.0032 | 0.0032 | 0.0032 |
| 0.02 | 0.0036 | 0.0033 | 0.0031 |
| 0.04 | 0.0050 | 0.0039 | 0.0029 |
| 0.06 | 0.0075 | 0.0049 | 0.0027 |
| 0.08 | 0.0110 | 0.0063 | 0.0025 |
| 0.10 | 0.0157 | 0.0081 | 0.0023 |
| 0.12 | 0.0215 | 0.0102 | 0.0023 |
| 0.14 | 0.0282 | 0.0127 | 0.0023 |
| 0.16 | 0.0358 | 0.0155 | 0.0024 |
| 0.18 | 0.0439 | 0.0187 | 0.0025 |
| 0.20 | 0.0520 | 0.0221 | 0.0028 |
| 0.22 | 0.0599 | 0.0256 | 0.0031 |
| 0.24 | 0.0670 | 0.0292 | 0.0036 |

Its rises and masses are found in the same way. A rise that is smaller than the fit's miss gives only a rough mass.

| Along | Rise (meV) | Mass (mₑ) |
| --- | --- | --- |
| [−1 0 0] | 1.80 | 3.4 |
| [−1 −2 0] | 0.70 | 8.7 |
| (0.03, −0.04, 1.00) | −0.30 | bends towards the gap |

### Effective masses

The mass that counts for conduction averages over every valley and band that the carriers occupy. With one time τ between collisions, σ = ne²τ/m, so the calculated σ/τ and n give the tensor 1/m without any knowledge of τ.

For holes at 300 K, BoltzTraP2 returned these densities and conductivities, with σ/τ in 10¹⁶ S/(m s):

| Fermi level into the band (eV) | Holes per cm³ | xx | xy | xz | yy | yz | zz |
| --- | --- | --- | --- | --- | --- | --- | --- |
| −0.290 | 1.44×10¹⁶ | 0.0006 | −0.0001 | 0.0000 | 0.0004 | 0.0001 | 0.0002 |
| −0.270 | 3.13×10¹⁶ | 0.0013 | −0.0003 | 0.0000 | 0.0008 | 0.0002 | 0.0005 |
| −0.250 | 6.79×10¹⁶ | 0.0028 | −0.0006 | −0.0001 | 0.0017 | 0.0005 | 0.0010 |
| −0.230 | 1.47×10¹⁷ | 0.0060 | −0.0013 | −0.0001 | 0.0036 | 0.0010 | 0.0022 |
| −0.210 | 3.19×10¹⁷ | 0.0130 | −0.0029 | −0.0003 | 0.0079 | 0.0022 | 0.0048 |
| −0.190 | 6.91×10¹⁷ | 0.0282 | −0.0063 | −0.0006 | 0.0171 | 0.0047 | 0.0104 |
| −0.170 | 1.50×10¹⁸ | 0.0611 | −0.0136 | −0.0013 | 0.0370 | 0.0102 | 0.0225 |
| −0.150 | 3.24×10¹⁸ | 0.1323 | −0.0294 | −0.0028 | 0.0802 | 0.0220 | 0.0487 |
| −0.130 | 7.02×10¹⁸ | 0.2858 | −0.0635 | −0.0059 | 0.1732 | 0.0476 | 0.1053 |
| −0.110 | 1.52×10¹⁹ | 0.6148 | −0.1365 | −0.0126 | 0.3728 | 0.1027 | 0.2271 |
| −0.090 | 3.26×10¹⁹ | 1.3114 | −0.2907 | −0.0260 | 0.7958 | 0.2199 | 0.4871 |
| −0.070 | 6.93×10¹⁹ | 2.7473 | −0.6074 | −0.0504 | 1.6701 | 0.4648 | 1.0328 |

Between those rows, the 1.0×10¹⁷ holes per cm³ of a net doping of 10¹⁷ have this σ/τ, in the same unit:

```
    0.004084    -0.000907    -0.000086
   -0.000907     0.002475     0.000680
   -0.000086     0.000680     0.001501
```

Dividing by ne²/mₑ = 0.2818, also in that unit, gives 1/m in 1/mₑ:

```
    0.01449    -0.00322    -0.00031
   -0.00322     0.00878     0.00241
   -0.00031     0.00241     0.00533
```

Its principal masses are over 30 along [2 −1 0], over 30 along (0.43, 0.74, 0.51) and over 30 along (−0.13, −0.51, 0.85). The conductivity mass of grains side by side is their harmonic mean, 105 mₑ, which says only that the band is flat and its carriers are localised. The Fermi level lies 0.240 eV from the edge, inside the gap, where one parabolic band of free electrons would hold 2.33×10¹⁵ per cm³. The density-of-states mass is therefore (1.00×10¹⁷/2.33×10¹⁵)^(2/3) = 12.2 mₑ.

With four different tenths of the k-points left out of the fit, though never the two at the edges, the conductivity mass is 105.0, 105.7, 106.0 and 105.3. Its largest change, 1.1 mₑ, is taken as the error from the sampling.

For electrons at 300 K, BoltzTraP2 returned these densities and conductivities, with σ/τ in 10¹⁶ S/(m s):

| Fermi level into the band (eV) | Electrons per cm³ | xx | xy | xz | yy | yz | zz |
| --- | --- | --- | --- | --- | --- | --- | --- |
| −0.282 | 1.14×10¹⁶ | 0.0063 | 0.0000 | −0.0001 | 0.0013 | 0.0000 | 0.0007 |
| −0.262 | 2.47×10¹⁶ | 0.0137 | 0.0000 | −0.0003 | 0.0029 | 0.0001 | 0.0015 |
| −0.242 | 5.35×10¹⁶ | 0.0297 | 0.0000 | −0.0007 | 0.0063 | 0.0001 | 0.0033 |
| −0.222 | 1.16×10¹⁷ | 0.0645 | −0.0001 | −0.0015 | 0.0137 | 0.0002 | 0.0071 |
| −0.202 | 2.51×10¹⁷ | 0.1397 | −0.0002 | −0.0033 | 0.0297 | 0.0005 | 0.0153 |
| −0.182 | 5.44×10¹⁷ | 0.3029 | −0.0005 | −0.0071 | 0.0643 | 0.0012 | 0.0332 |
| −0.162 | 1.18×10¹⁸ | 0.6561 | −0.0011 | −0.0154 | 0.1393 | 0.0025 | 0.0720 |
| −0.142 | 2.55×10¹⁸ | 1.4206 | −0.0024 | −0.0333 | 0.3015 | 0.0054 | 0.1560 |
| −0.122 | 5.53×10¹⁸ | 3.0718 | −0.0052 | −0.0719 | 0.6517 | 0.0117 | 0.3373 |
| −0.102 | 1.19×10¹⁹ | 6.6235 | −0.0120 | −0.1545 | 1.4040 | 0.0248 | 0.7278 |
| −0.082 | 2.57×10¹⁹ | 14.1951 | −0.0288 | −0.3290 | 3.0032 | 0.0516 | 1.5618 |
| −0.062 | 5.46×10¹⁹ | 30.0371 | −0.0748 | −0.6862 | 6.3293 | 0.1018 | 3.3142 |

Between those rows, the 1.0×10¹⁷ electrons per cm³ of a net doping of 10¹⁷ have this σ/τ, in the same unit:

```
    0.055648    -0.000090    -0.001305
   -0.000090     0.011816     0.000214
   -0.001305     0.000214     0.006108
```

Dividing by ne²/mₑ = 0.2818, also in that unit, gives 1/m in 1/mₑ:

```
    0.19748    -0.00032    -0.00463
   -0.00032     0.04193     0.00076
   -0.00463     0.00076     0.02168
```

Its principal masses are 5.1 along [1 0 0], 24 along [1 2 0] and over 30 along (0.03, −0.04, 1.00). The conductivity mass of grains side by side is their harmonic mean, 11.5 mₑ. The Fermi level lies 0.226 eV from the edge, inside the gap, where one parabolic band of free electrons would hold 3.98×10¹⁵ per cm³. The density-of-states mass is therefore (1.00×10¹⁷/3.98×10¹⁵)^(2/3) = 8.58 mₑ.

With four different tenths of the k-points left out of the fit, though never the two at the edges, the conductivity mass is 11.40, 11.50, 11.51 and 11.52. Its largest change, 0.094 mₑ, is taken as the error from the sampling. BoltzTraP2's four fits and sums, for both carriers, took 34 s on 4 CPUs (AMD EPYC).

Hotter carriers reach further from the edge, where a band is no longer a parabola and other valleys begin:

| Carriers | T (K) | Lightest | Middle | Heaviest | Conductivity mass | Density-of-states mass |
| --- | --- | --- | --- | --- | --- | --- |
| holes | 300 | over 30 | over 30 | over 30 | over 30 | 12.2 |
| holes | 600 | over 30 | over 30 | over 30 | over 30 | 9.70 |
| holes | 900 | over 30 | over 30 | over 30 | over 30 | 8.82 |
| electrons | 300 | 5.06 | 23.8 | over 30 | 11.5 | 8.58 |
| electrons | 600 | 9.94 | over 30 | over 30 | 20.2 | 8.12 |
| electrons | 900 | 16.8 | over 30 | over 30 | over 30 | 7.99 |

### The undoped crystal

A band holds carriers as N = 2(m kT/2πħ²)^(3/2) levels at its edge would, with m the density-of-states mass above. Heat then excites nᵢ = √(N_c N_v) exp(−E_g/2kT) of each kind. The gap is 1.792 eV, as these bands have it, and is kept at its value for atoms at rest.

| T (K) | N_c (per cm³) | N_v (per cm³) | E_g/2kT | nᵢ (per cm³) | Fermi level above the valence top (eV) |
| --- | --- | --- | --- | --- | --- |
| 300 | 6.30×10²⁰ | 1.08×10²¹ | 34.67 | 7.25×10⁵ | 0.903 |
| 600 | 1.64×10²¹ | 2.15×10²¹ | 17.33 | 5.57×10¹³ | 0.903 |
| 900 | 2.95×10²¹ | 3.41×10²¹ | 11.56 | 3.04×10¹⁶ | 0.902 |

### Limits

A mass's error bar is its largest change when a tenth of the k-points is left out of the fit. That covers the sampling alone, and not the functional or the model. Two of the electrons' bands meet within 0.1 eV of the edge. The series rounds such a crossing, which can move the mass by more than its error bar. Spin–orbit coupling is left out of F2-1, though heavy elements make up much of a band edge in the run that relaxed the cell, so that side's mass is uncertain. Spin–orbit coupling is left out, though it's strong in the open f shell of Ce. So the moments are of spin alone, and wherever f states carry the current these values may be off by far more than their error bars. Any open shell's filling is the one in which the run settled, and wasn't compared with others. No Boltzmann mobility is given. Moments that heat has disordered would scatter the carriers and change their bands, which this calculation leaves out. Whether the crystal can be doped is a question for its defects.

## Thermoelectric transport in CeCr2AgO8 (F2)

The bands are VASP's, in r²SCAN, with a Hubbard U where the polymorph has one.

The values are those of one ordering, F2-1, which stands for 88% of the polymorph at 300 K. The other orderings are left out, and so is the scattering by disorder. The bands, and any rates of scattering, are those of the calculation of the carriers.

### From the bands alone

The Seebeck coefficient S is the mean entropy that a carrier takes with it, over its charge. It depends on how the time between collisions changes with energy, and not on its size, so with few carriers, all of one kind, the bands nearly settle it. Rigid bands are filled to each doping. Two simple models show how much it hangs on the scattering: one time for all carriers, and a rate in proportion to the density of states, as sound waves give. σ/τ is the conductivity for each second of that one time. A mean S is tr(σS)/tr σ, in which each direction counts by its conductivity, so off-diagonal terms can put it outside the three entries shown. The second model's rate can turn the sign of S, which is that model's doing and no prediction. Where heat excites about as many carriers as the doping gives, electrons and holes cancel in S, which then hangs on the gap and on the ratio of their times.

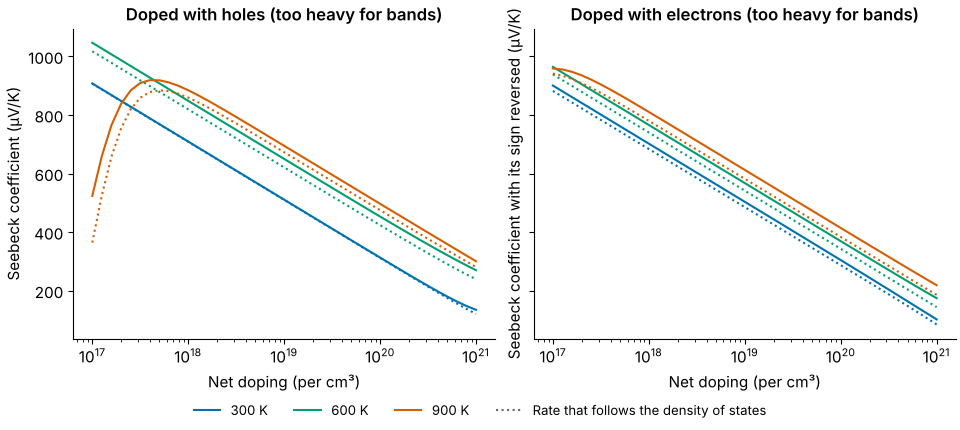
The Seebeck coefficient of CeCr2AgO8 (F2) from its bands alone, for grains side by side. Solid lines give every carrier the same time between collisions, and dotted ones a rate of scattering in proportion to the density of states. Where the carriers are too heavy for bands, the values are only formal.

With holes, which are too heavy for band transport, so that these are formal values, BoltzTraP2's sums give the following, with S in μV/K:

| T (K) | Net doping per cm³ | Fermi level into the band (eV) | S xx | S yy | S zz | Mean S | Mean S in the second model | σ/τ (S/(m s)) |
| --- | --- | --- | --- | --- | --- | --- | --- | --- |
| 300 | 10¹⁷ | −0.240 | +885 | +910 | +968 | +908 | +907 | 2.69×10¹³ |
| 300 | 3×10¹⁷ | −0.212 | +790 | +815 | +873 | +813 | +812 | 8.06×10¹³ |
| 300 | 10¹⁸ | −0.180 | +686 | +712 | +769 | +709 | +708 | 2.69×10¹⁴ |
| 300 | 3×10¹⁸ | −0.152 | +592 | +617 | +675 | +614 | +614 | 8.05×10¹⁴ |
| 300 | 10¹⁹ | −0.121 | +488 | +513 | +571 | +511 | +510 | 2.68×10¹⁵ |
| 300 | 3×10¹⁹ | −0.092 | +393 | +419 | +477 | +416 | +415 | 7.97×10¹⁵ |
| 300 | 10²⁰ | −0.060 | +289 | +316 | +375 | +313 | +312 | 2.59×10¹⁶ |
| 300 | 3×10²⁰ | −0.029 | +192 | +226 | +284 | +221 | +218 | 7.25×10¹⁶ |
| 300 | 10²¹ | +0.013 | +92 | +154 | +194 | +135 | +120 | 1.93×10¹⁷ |
| 600 | 10¹⁷ | −0.516 | +1005 | +1062 | +1089 | +1047 | +1018 | 2.20×10¹³ |
| 600 | 3×10¹⁷ | −0.459 | +910 | +967 | +995 | +952 | +923 | 6.60×10¹³ |
| 600 | 10¹⁸ | −0.397 | +806 | +863 | +891 | +848 | +819 | 2.20×10¹⁴ |
| 600 | 3×10¹⁸ | −0.340 | +712 | +769 | +796 | +754 | +725 | 6.60×10¹⁴ |
| 600 | 10¹⁹ | −0.277 | +608 | +665 | +692 | +650 | +621 | 2.20×10¹⁵ |
| 600 | 3×10¹⁹ | −0.220 | +514 | +571 | +598 | +556 | +527 | 6.59×10¹⁵ |
| 600 | 10²⁰ | −0.157 | +411 | +468 | +495 | +453 | +424 | 2.19×10¹⁶ |
| 600 | 3×10²⁰ | −0.098 | +321 | +377 | +401 | +362 | +332 | 6.51×10¹⁶ |
| 600 | 10²¹ | −0.027 | +233 | +282 | +301 | +270 | +239 | 2.14×10¹⁷ |
| 900 | 10¹⁷ | −0.803 | +211 | +649 | +709 | +524 | +364 | 3.28×10¹³ |
| 900 | 3×10¹⁷ | −0.724 | +812 | +927 | +958 | +904 | +851 | 7.23×10¹³ |
| 900 | 10¹⁸ | −0.631 | +857 | +887 | +910 | +884 | +859 | 2.30×10¹⁴ |
| 900 | 3×10¹⁸ | −0.546 | +777 | +798 | +821 | +798 | +775 | 6.87×10¹⁴ |
| 900 | 10¹⁹ | −0.452 | +675 | +695 | +718 | +695 | +673 | 2.29×10¹⁵ |
| 900 | 3×10¹⁹ | −0.367 | +580 | +600 | +623 | +600 | +578 | 6.87×10¹⁵ |
| 900 | 10²⁰ | −0.273 | +477 | +496 | +519 | +497 | +475 | 2.29×10¹⁶ |
| 900 | 3×10²⁰ | −0.185 | +384 | +402 | +424 | +403 | +381 | 6.88×10¹⁶ |
| 900 | 10²¹ | −0.085 | +286 | +298 | +319 | +300 | +281 | 2.31×10¹⁷ |

With four different tenths of the k-points left out of the fit, the mean S at 300 K and 10¹⁹ holes per cm³ is +510.1, +510.4, +510.6 and +510.7.

With electrons, which are too heavy for band transport, so that these are formal values, BoltzTraP2's sums give the following, with S in μV/K:

| T (K) | Net doping per cm³ | Fermi level into the band (eV) | S xx | S yy | S zz | Mean S | Mean S in the second model | σ/τ (S/(m s)) |
| --- | --- | --- | --- | --- | --- | --- | --- | --- |
| 300 | 10¹⁷ | −0.226 | −897 | −897 | −946 | −900 | −882 | 2.45×10¹⁴ |
| 300 | 3×10¹⁷ | −0.198 | −802 | −802 | −852 | −806 | −787 | 7.36×10¹⁴ |
| 300 | 10¹⁸ | −0.167 | −699 | −698 | −748 | −702 | −684 | 2.45×10¹⁵ |
| 300 | 3×10¹⁸ | −0.138 | −604 | −604 | −653 | −607 | −589 | 7.35×10¹⁵ |
| 300 | 10¹⁹ | −0.107 | −500 | −500 | −550 | −503 | −485 | 2.45×10¹⁶ |
| 300 | 3×10¹⁹ | −0.078 | −405 | −405 | −455 | −409 | −391 | 7.30×10¹⁶ |
| 300 | 10²⁰ | −0.046 | −300 | −302 | −353 | −304 | −287 | 2.39×10¹⁷ |
| 300 | 3×10²⁰ | −0.014 | −203 | −210 | −263 | −208 | −192 | 6.83×10¹⁷ |
| 300 | 10²¹ | +0.028 | −88 | −121 | −178 | −102 | −85 | 1.87×10¹⁸ |
| 600 | 10¹⁷ | −0.502 | −939 | −999 | −1031 | −964 | −938 | 1.39×10¹⁴ |
| 600 | 3×10¹⁷ | −0.445 | −844 | −905 | −937 | −870 | −844 | 4.18×10¹⁴ |
| 600 | 10¹⁸ | −0.383 | −740 | −801 | −833 | −766 | −740 | 1.39×10¹⁵ |
| 600 | 3×10¹⁸ | −0.326 | −646 | −706 | −738 | −671 | −645 | 4.18×10¹⁵ |
| 600 | 10¹⁹ | −0.264 | −542 | −603 | −635 | −567 | −542 | 1.39×10¹⁶ |
| 600 | 3×10¹⁹ | −0.207 | −447 | −508 | −540 | −473 | −447 | 4.16×10¹⁶ |
| 600 | 10²⁰ | −0.144 | −343 | −405 | −436 | −369 | −343 | 1.37×10¹⁷ |
| 600 | 3×10²⁰ | −0.084 | −247 | −313 | −343 | −275 | −248 | 3.97×10¹⁷ |
| 600 | 10²¹ | −0.014 | −140 | −218 | −241 | −174 | −144 | 1.17×10¹⁸ |
| 900 | 10¹⁷ | −0.792 | −947 | −968 | −972 | −959 | −941 | 1.03×10¹⁴ |
| 900 | 3×10¹⁷ | −0.712 | −879 | −941 | −954 | −908 | −879 | 2.84×10¹⁴ |
| 900 | 10¹⁸ | −0.619 | −778 | −847 | −861 | −810 | −780 | 9.36×10¹⁴ |
| 900 | 3×10¹⁸ | −0.534 | −684 | −753 | −767 | −716 | −686 | 2.80×10¹⁵ |
| 900 | 10¹⁹ | −0.441 | −580 | −649 | −664 | −612 | −582 | 9.34×10¹⁵ |
| 900 | 3×10¹⁹ | −0.355 | −486 | −555 | −569 | −518 | −487 | 2.79×10¹⁶ |
| 900 | 10²⁰ | −0.261 | −382 | −451 | −465 | −414 | −384 | 9.24×10¹⁶ |
| 900 | 3×10²⁰ | −0.174 | −287 | −357 | −370 | −320 | −289 | 2.71×10¹⁷ |
| 900 | 10²¹ | −0.074 | −183 | −256 | −266 | −219 | −186 | 8.34×10¹⁷ |

With four different tenths of the k-points left out of the fit, the mean S at 300 K and 10¹⁹ electrons per cm³ is −502.7, −503.0, −503.5 and −502.9.

### Limits

The error bar on a Seebeck coefficient from the bands alone is its largest change when a tenth of the k-points is left out of the fit. That covers the sampling alone, and not the functional or the model. Two of the electrons' bands meet within 0.1 eV of the edge. The series rounds such a crossing, which can move the mass by more than its error bar. Spin–orbit coupling is left out of F2-1, though heavy elements make up much of a band edge in the run that relaxed the cell, so that side's mass is uncertain. U − J is 4.9 eV on Ce f, as fixed by matching HSE06's gap in this compound. The moments were started parallel, as in the lowest of the calculated orders that fit this cell, and the cell ended with 4.0 μB. That state is kept at every temperature. That parts the two spins' edges by 136 meV for holes and 9 meV for electrons. Once heat disorders the moments both spins would count alike, which can double a band's effective density of states and add up to (k/e) ln 2 to the size of its Seebeck coefficient. Spin–orbit coupling is left out, though it's strong in the open f shell of Ce. So the moments are of spin alone, and wherever f states carry the current these values may be off by far more than their error bars. Any open shell's filling is the one in which the run settled, and wasn't compared with others. No power factor is given. Moments that heat has disordered would scatter the carriers and change their bands, which this calculation leaves out. The holes are so heavy that they may hop, and the Seebeck coefficient of a band then doesn't apply. The electrons are so heavy that they may hop, and the Seebeck coefficient of a band then doesn't apply. The bands are taken as rigid, and as they are at 0 K. Whether the crystal can be doped so far, or survives these temperatures, isn't decided here.
